# Simulated properties of Ti2Sn3S7O28, polymorph S9

The nominal charges in Ti2Sn3S7O28 are Ti +4, Sn +2, S +6 and O -2. A structure search gave the polymorphs and their orderings their names. “The learned potential” is the interatomic potential of that search. Our DFT code, like VASP, is a plane-wave DFT code. These logs supplement a report on the compound, whose other calculations supply the inputs that aren't derived here.

S9, an ordered state, as relaxed in r²SCAN+rVV10 with no U, in fractional coordinates:
P1; a 4.930, b 9.471, c 12.261, α 76.3, β 81.7, γ 84.3
Ti 0.057 0.455 0.270
Ti 0.299 0.653 0.594
Sn 0.532 0.549 0.859
Sn 0.241 0.173 0.516
Sn 0.899 0.998 0.099
S 0.731 0.839 0.654
S 0.322 0.270 0.070
S 0.499 0.673 0.311
S 0.790 0.139 0.336
S 0.958 0.646 0.001
S 0.836 0.430 0.635
S 0.543 0.101 0.838
O 0.048 0.236 0.057
O 0.346 0.692 0.421
O 0.769 0.983 0.663
O 0.969 0.780 0.583
O 0.596 0.810 0.244
O 0.493 0.136 0.106
O 0.267 0.645 0.968
O 0.796 0.292 0.612
O 0.906 0.111 0.444
O 0.938 0.042 0.267
O 0.656 0.548 0.574
O 0.832 0.789 0.967
O 0.310 0.618 0.248
O 0.487 0.833 0.597
O 0.316 0.367 0.149
O 0.731 0.561 0.338
O 0.452 0.346 0.955
O 0.705 0.741 0.768
O 0.783 0.424 0.759
O 0.497 0.113 0.360
O 0.863 0.537 0.944
O 0.121 0.470 0.593
O 0.908 0.586 0.122
O 0.818 0.295 0.274
O 0.186 0.367 0.390
O 0.278 0.594 0.741
O 0.803 0.108 0.876
O 0.362 0.997 0.910
Ti has 6 O at 1.69–2.12 Å; Sn has 3 to 6 O at 1.99–2.61 Å (uncounted ones from 2.62); S has 2 or 4 O at 1.43–1.52 Å.
By those neighbours, no two Ti share an anion; no two Sn share an anion; no two S share an anion. All the bonds between cations and anions together form isolated groups and a three-dimensional network.

A calculation below may use another cell or other axes, or relax the structure again.

## Charges and bonding of Ti2Sn3S7O28 in polymorph S9

It is one ordered structure, in space group P1.

Bader's analysis divides space at the surfaces across which the electron density has no gradient, so that each nucleus has a basin. The basins were found in the density of all electrons, rebuilt from the projector-augmented waves, with the weights of Yu and Trinkle in critic2. The smooth valence density was then added up in them, since a grid can't resolve the cusps at the nuclei.

The cell has 40 atoms, and these vectors in Å, which fix the axes x, y and z and all fractional coordinates: a₁ = (4.9299, 0.0222, -0.0145); a₂ = (0.8979, 9.4284, -0.0195); a₃ = (1.7947, 2.7643, 11.8102). The density is that of r²SCAN+rVV10 in VASP at 600 eV, on a 4×2×2 mesh of k-points, and is tabulated on a grid of 72×144×180 points.

```
       N       E                     dE             d eps       ncg     rms          rms(c)
DAV:   1    -0.388264629364E+03   -0.38826E+03   -0.76911E+00  8168   0.430E+01    0.537E+00
DAV:   2    -0.387807302598E+03    0.45733E+00   -0.18136E+00  8096   0.207E+01    0.334E+00
DAV:   3    -0.387721687727E+03    0.85615E-01   -0.38101E-01  8232   0.847E+00    0.199E+00
DAV:   4    -0.387725825255E+03   -0.41375E-02   -0.14864E-01  8344   0.537E+00    0.695E-01
DAV:   5    -0.387725653117E+03    0.17214E-03   -0.45694E-02  8256   0.261E+00    0.400E-01
DAV:   6    -0.387726286912E+03   -0.63379E-03   -0.11024E-02  8352   0.130E+00    0.135E-01
DAV:   7    -0.387726480849E+03   -0.19394E-03   -0.35188E-03  8352   0.655E-01    0.117E-01
DAV:   8    -0.387726539147E+03   -0.58298E-04   -0.11848E-03  8136   0.368E-01    0.560E-02
DAV:   9    -0.387726520869E+03    0.18278E-04   -0.43143E-04  6552   0.227E-01    0.162E-02
DAV:  10    -0.387726547175E+03   -0.26306E-04   -0.13794E-04  5136   0.137E-01    0.722E-03
DAV:  11    -0.387726546917E+03    0.25802E-06   -0.49986E-05  4368   0.930E-02
   1 F= -.38772655E+03 E0= -.38772655E+03  d E =-.823651E-30
```

This is critic2's table, with the atoms in order of atomic number. Volumes are in bohr³, each of 0.14818 Å³. The last column has the valence electrons in each basin, and the columns cp, ncp and mult, which label the sites, aren't used. Nor are Pop and Lap, the sums of the whole density and its Laplacian, which the cusps spoil.

```
* Integrated atomic properties
# Integrable properties 1 to 4
# Id   cp   ncp   Name  Z   mult     Volume            Pop             Lap          electrons
  1    1    1      O    8   --   1.02742286E+02  9.32829056E+00 -8.18009025E-02  7.34311316E+00
  2    2    2      O    8   --   1.16587086E+02  9.31458711E+00 -1.15263237E+00  7.32321842E+00
  3    3    3      O    8   --   1.14337846E+02  9.27480106E+00 -1.78932184E-02  7.31330702E+00
  4    4    4      O    8   --   1.01533273E+02  9.31995832E+00 -1.43888059E-01  7.29868028E+00
  5    5    5      O    8   --   1.29576584E+02  9.36606672E+00 -1.29177493E+00  7.34206355E+00
  6    6    6      O    8   --   1.00498269E+02  9.32337049E+00  1.87869224E-01  7.35582002E+00
  7    7    7      O    8   --   1.06024234E+02  9.34730690E+00 -9.63541385E-01  7.31455132E+00
  8    8    8      O    8   --   1.11323792E+02  9.34858463E+00 -1.80196054E+00  7.33955994E+00
  9    9    9      O    8   --   9.87216804E+01  9.46914372E+00 -2.32614956E-01  7.36312267E+00
  10   10   10     O    8   --   1.15139981E+02  9.35201300E+00 -2.93692564E+00  7.34713894E+00
  11   11   11     O    8   --   8.93926070E+01  9.32315071E+00  6.68193588E-02  7.31664692E+00
  12   12   12     O    8   --   1.17040106E+02  9.34001923E+00 -9.66253128E-01  7.32029219E+00
  13   13   13     O    8   --   1.10403514E+02  9.32819150E+00  2.01376293E-01  7.32526981E+00
  14   14   14     O    8   --   1.08840391E+02  9.35242328E+00 -1.58813302E-01  7.32961415E+00
  15   15   15     O    8   --   9.91367122E+01  9.34097192E+00  5.47608227E-01  7.33607074E+00
  16   16   16     O    8   --   1.02404476E+02  9.29081724E+00  1.79669402E-01  7.30371698E+00
  17   17   17     O    8   --   9.75428701E+01  9.30648936E+00  1.19884602E-03  7.32694372E+00
  18   18   18     O    8   --   9.59371835E+01  9.33556730E+00  2.61416982E-01  7.34414730E+00
  19   19   19     O    8   --   1.02496470E+02  9.31130639E+00 -1.18919851E+00  7.33192080E+00
  20   20   20     O    8   --   1.08863830E+02  9.35729143E+00  5.59566903E-01  7.33621413E+00
  21   21   21     O    8   --   9.46653424E+01  9.36277519E+00 -9.82813546E-01  7.32466873E+00
  22   22   22     O    8   --   9.90134012E+01  9.32146868E+00 -7.53492181E-01  7.33436332E+00
  23   23   23     O    8   --   9.79803180E+01  9.33458908E+00 -8.81976369E-01  7.35532029E+00
  24   24   24     O    8   --   9.58448878E+01  9.29821954E+00 -5.02667498E-02  7.31881058E+00
  25   25   25     O    8   --   1.00608958E+02  8.99272510E+00  4.45102317E-01  7.01553850E+00
  26   26   26     O    8   --   1.00425990E+02  9.04851427E+00 -2.18398489E-01  7.07230948E+00
  27   27   27     O    8   --   1.16422946E+02  9.19082557E+00 -6.17789020E-01  7.20796153E+00
  28   28   28     O    8   --   1.27918570E+02  9.19056923E+00 -1.82337690E-01  7.19502619E+00
  29   29   29     S    16  --   2.57999064E+01  1.17155585E+01  1.01675983E-01  2.09277337E+00
  30   30   30     S    16  --   2.51468249E+01  1.21885504E+01 -2.02616320E-01  2.10860507E+00
  31   31   31     S    16  --   2.58346684E+01  1.45678273E+01  1.22741761E+00  2.10184510E+00
  32   32   32     S    16  --   2.54773458E+01  1.20873871E+01  5.25860251E-01  2.10013980E+00
  33   33   33     S    16  --   2.60161912E+01  1.33694627E+01  2.54770595E+00  2.11733373E+00
  34   34   34     S    16  --   2.54499908E+01  1.22075306E+01  3.35727130E+00  2.08587658E+00
  35   35   35     S    16  --   1.06062173E+02  1.34660959E+01  5.57517722E-01  3.62139548E+00
  36   36   36     Ti   22  --   4.98465168E+01  1.90550652E+01 -9.42223060E-03  9.64392330E+00
  37   37   37     Ti   22  --   4.75603163E+01  1.94062839E+01  8.53604820E-01  9.62076920E+00
  38   38   38     Sn   50  --   6.69235351E+01  4.56579823E+01  1.55638310E-02  1.12984120E+01
  39   39   39     Sn   50  --   1.67293123E+02  4.75217529E+01 -1.80024444E-01  1.24268200E+01
  40   40   40     Sn   50  --   1.53300714E+02  4.68835004E+01  3.37918896E+00  1.23466968E+01
------------------------------------------------------------------------------------------------
  Sum                            3.70613491E+03  5.28597035E+02 -2.67963429E-12  2.76000001E+02
```

critic2 took 6.3 s, reading the grids included, with 16 threads (Intel(R) Xeon(R) Processor @ 2.80GHz).

The basins hold 276.000 of the cell's 276 valence electrons, and fill 549.19 of its 549.19 Å³. An atom's charge is the valence count that the calculation gives it, less the electrons N in its basin. Its radius is that of a sphere of the basin's volume.

| Site | Atoms | Fractional position | Valence | N | Charge (e) | Volume (Å³) | Radius (Å) |
| --- | --- | --- | --- | --- | --- | --- | --- |
| Ti1 | 1 | 0.057 0.455 0.270 | 12 | 9.644 | +2.356 | 7.39 | 1.21 |
| Ti2 | 1 | 0.299 0.653 0.594 | 12 | 9.621 | +2.379 | 7.05 | 1.19 |
| Sn1 | 1 | 0.532 0.549 0.859 | 14 | 11.298 | +2.702 | 9.92 | 1.33 |
| Sn2 | 1 | 0.241 0.173 0.516 | 14 | 12.427 | +1.573 | 24.79 | 1.81 |
| Sn3 | 1 | 0.899 0.998 0.099 | 14 | 12.347 | +1.653 | 22.72 | 1.76 |
| S1 | 1 | 0.731 0.839 0.654 | 6 | 2.093 | +3.907 | 3.82 | 0.97 |
| S2 | 1 | 0.322 0.270 0.070 | 6 | 2.109 | +3.891 | 3.73 | 0.96 |
| S3 | 1 | 0.499 0.673 0.311 | 6 | 2.102 | +3.898 | 3.83 | 0.97 |
| S4 | 1 | 0.790 0.139 0.336 | 6 | 2.100 | +3.900 | 3.78 | 0.97 |
| S5 | 1 | 0.958 0.646 0.001 | 6 | 2.117 | +3.883 | 3.86 | 0.97 |
| S6 | 1 | 0.836 0.430 0.635 | 6 | 2.086 | +3.914 | 3.77 | 0.97 |
| S7 | 1 | 0.543 0.101 0.838 | 6 | 3.621 | +2.379 | 15.72 | 1.55 |
| O1 | 1 | 0.048 0.236 0.057 | 6 | 7.343 | -1.343 | 15.22 | 1.54 |
| O2 | 1 | 0.346 0.692 0.421 | 6 | 7.323 | -1.323 | 17.28 | 1.60 |
| O3 | 1 | 0.769 0.983 0.663 | 6 | 7.313 | -1.313 | 16.94 | 1.59 |
| O4 | 1 | 0.969 0.780 0.583 | 6 | 7.299 | -1.299 | 15.05 | 1.53 |
| O5 | 1 | 0.596 0.810 0.244 | 6 | 7.342 | -1.342 | 19.20 | 1.66 |
| O6 | 1 | 0.493 0.136 0.106 | 6 | 7.356 | -1.356 | 14.89 | 1.53 |
| O7 | 1 | 0.267 0.645 0.968 | 6 | 7.315 | -1.315 | 15.71 | 1.55 |
| O8 | 1 | 0.796 0.292 0.612 | 6 | 7.340 | -1.340 | 16.50 | 1.58 |
| O9 | 1 | 0.906 0.111 0.444 | 6 | 7.363 | -1.363 | 14.63 | 1.52 |
| O10 | 1 | 0.938 0.042 0.267 | 6 | 7.347 | -1.347 | 17.06 | 1.60 |
| O11 | 1 | 0.656 0.548 0.574 | 6 | 7.317 | -1.317 | 13.25 | 1.47 |
| O12 | 1 | 0.832 0.789 0.967 | 6 | 7.320 | -1.320 | 17.34 | 1.61 |
| O13 | 1 | 0.310 0.618 0.248 | 6 | 7.325 | -1.325 | 16.36 | 1.57 |
| O14 | 1 | 0.487 0.833 0.597 | 6 | 7.330 | -1.330 | 16.13 | 1.57 |
| O15 | 1 | 0.316 0.367 0.149 | 6 | 7.336 | -1.336 | 14.69 | 1.52 |
| O16 | 1 | 0.731 0.561 0.338 | 6 | 7.304 | -1.304 | 15.17 | 1.54 |
| O17 | 1 | 0.452 0.346 0.955 | 6 | 7.327 | -1.327 | 14.45 | 1.51 |
| O18 | 1 | 0.705 0.741 0.768 | 6 | 7.344 | -1.344 | 14.22 | 1.50 |
| O19 | 1 | 0.783 0.424 0.759 | 6 | 7.332 | -1.332 | 15.19 | 1.54 |
| O20 | 1 | 0.497 0.113 0.360 | 6 | 7.336 | -1.336 | 16.13 | 1.57 |
| O21 | 1 | 0.863 0.537 0.944 | 6 | 7.325 | -1.325 | 14.03 | 1.50 |
| O22 | 1 | 0.121 0.470 0.593 | 6 | 7.334 | -1.334 | 14.67 | 1.52 |
| O23 | 1 | 0.908 0.586 0.122 | 6 | 7.355 | -1.355 | 14.52 | 1.51 |
| O24 | 1 | 0.818 0.295 0.274 | 6 | 7.319 | -1.319 | 14.20 | 1.50 |
| O25 | 1 | 0.186 0.367 0.390 | 6 | 7.016 | -1.016 | 14.91 | 1.53 |
| O26 | 1 | 0.278 0.594 0.741 | 6 | 7.072 | -1.072 | 14.88 | 1.53 |
| O27 | 1 | 0.803 0.108 0.876 | 6 | 7.208 | -1.208 | 17.25 | 1.60 |
| O28 | 1 | 0.362 0.997 0.910 | 6 | 7.195 | -1.195 | 18.96 | 1.65 |

For an error bar the charges were found again in r²SCAN with lighter settings: 500 eV, a 3×2×1 mesh, a grid of 60×120×150 points and no rVV10.

```
* Integrated atomic properties
# Integrable properties 1 to 4
# Id   cp   ncp   Name  Z   mult     Volume            Pop             Lap          electrons
  1    1    1      O    8   --   1.02627358E+02  9.31777463E+00  2.48745409E-01  7.33476164E+00
  2    2    2      O    8   --   1.16352920E+02  9.46771917E+00 -1.54125598E-01  7.31566285E+00
  3    3    3      O    8   --   1.14314860E+02  9.30617532E+00 -7.22537643E-01  7.30463710E+00
  4    4    4      O    8   --   1.01534281E+02  9.24068562E+00  9.07512033E-02  7.29100260E+00
  5    5    5      O    8   --   1.29341373E+02  9.31674726E+00  1.47018785E-02  7.33264019E+00
  6    6    6      O    8   --   1.00295005E+02  9.33575732E+00  7.56643173E-02  7.34759461E+00
  7    7    7      O    8   --   1.05938271E+02  9.30999856E+00 -1.84069040E-01  7.30675318E+00
  8    8    8      O    8   --   1.11233644E+02  9.43196459E+00  9.56126673E-01  7.33111304E+00
  9    9    9      O    8   --   9.85559604E+01  9.29209724E+00  8.58430825E-02  7.35477910E+00
  10   10   10     O    8   --   1.15027790E+02  9.44994895E+00  5.29306723E+00  7.33897607E+00
  11   11   11     O    8   --   8.92266157E+01  9.30925984E+00 -4.20560575E-01  7.30838388E+00
  12   12   12     O    8   --   1.16913517E+02  9.36984419E+00 -1.47249817E+00  7.30979589E+00
  13   13   13     O    8   --   1.10251147E+02  9.28704781E+00  2.25228717E-01  7.31888220E+00
  14   14   14     O    8   --   1.08893684E+02  9.29455216E+00 -3.69657427E-01  7.32335100E+00
  15   15   15     O    8   --   9.90713669E+01  9.39901299E+00 -2.04608577E-01  7.32974097E+00
  16   16   16     O    8   --   1.02483356E+02  9.31196076E+00  1.45990997E-01  7.29659106E+00
  17   17   17     O    8   --   9.74149425E+01  9.31362777E+00 -7.11258517E-01  7.31981735E+00
  18   18   18     O    8   --   9.57897001E+01  9.34391337E+00 -1.60553767E+00  7.33580671E+00
  19   19   19     O    8   --   1.02400750E+02  9.52240274E+00 -1.01504357E-01  7.32361734E+00
  20   20   20     O    8   --   1.08780627E+02  9.32586331E+00 -3.32282258E-01  7.32690047E+00
  21   21   21     O    8   --   9.45526261E+01  9.25353115E+00  2.02412641E+00  7.31902233E+00
  22   22   22     O    8   --   9.89502994E+01  9.30494064E+00 -1.04821862E+00  7.32639805E+00
  23   23   23     O    8   --   9.79070376E+01  9.26277435E+00  2.55353947E-01  7.34802377E+00
  24   24   24     O    8   --   9.57337521E+01  9.32096204E+00 -2.45993158E-01  7.31205867E+00
  25   25   25     O    8   --   1.00465398E+02  9.00450047E+00  8.45632608E-01  7.01134938E+00
  26   26   26     O    8   --   1.00351256E+02  9.05274845E+00 -6.37390066E-01  7.06901226E+00
  27   27   27     O    8   --   1.16362581E+02  9.19124930E+00 -1.10664857E+00  7.20076522E+00
  28   28   28     O    8   --   1.27865685E+02  9.13035123E+00  1.73769207E+00  7.18684777E+00
  29   29   29     S    16  --   2.61847493E+01  1.23324778E+01  1.89858229E+00  2.12297160E+00
  30   30   30     S    16  --   2.54854284E+01  1.14782925E+01  5.46750864E-01  2.13838761E+00
  31   31   31     S    16  --   2.62032862E+01  1.19409586E+01  2.79482714E-01  2.13270111E+00
  32   32   32     S    16  --   2.58756152E+01  1.15421687E+01  1.60449093E-01  2.13277219E+00
  33   33   33     S    16  --   2.64228189E+01  1.14961138E+01  2.53938899E-01  2.14871554E+00
  34   34   34     S    16  --   2.58414324E+01  1.18631403E+01 -6.68332298E-01  2.11766062E+00
  35   35   35     S    16  --   1.06204893E+02  1.31008296E+01  6.49791421E-01  3.63655283E+00
  36   36   36     Ti   22  --   4.99756261E+01  1.83343802E+01  9.90602742E-02  9.64826879E+00
  37   37   37     Ti   22  --   4.76853777E+01  2.01905312E+01  4.54263939E-01  9.62509501E+00
  38   38   38     Sn   50  --   6.70946825E+01  5.71671924E+01 -1.78623957E+00  1.12995637E+01
  39   39   39     Sn   50  --   1.67083783E+02  4.59487133E+01  1.58189035E-01  1.24259985E+01
  40   40   40     Sn   50  --   1.53441418E+02  4.98982223E+01 -4.72797095E+00  1.23470302E+01
------------------------------------------------------------------------------------------------
  Sum                            3.70613491E+03  5.35760432E+02 -3.49675844E-12  2.76000002E+02
```

critic2 took 3.6 s, reading the grids included, with 16 threads (AMD EPYC).

Then they were found with those settings in the hybrid HSE06.

```
       N       E                     dE             d eps       ncg     rms          rms(c)
DAV:   1    -0.335768121116E+03   -0.33577E+03   -0.50595E+00  2328   0.242E+01    0.187E+00
DAV:   2    -0.335774088199E+03   -0.59671E-02   -0.57437E-01  2432   0.812E+00    0.137E+00
DAV:   3    -0.335772927336E+03    0.11609E-02   -0.14600E-01  2376   0.421E+00    0.112E+00
DAV:   4    -0.335778886649E+03   -0.59593E-02   -0.43500E-02  2256   0.260E+00    0.902E-01
DAV:   5    -0.335779164561E+03   -0.27791E-03   -0.17627E-02  1940   0.136E+00    0.654E-01
DAV:   6    -0.335779887082E+03   -0.72252E-03   -0.65083E-03  1428   0.102E+00    0.487E-01
DAV:   7    -0.335780113041E+03   -0.22596E-03   -0.18400E-03   920   0.685E-01    0.367E-01
DAV:   8    -0.335780142191E+03   -0.29150E-04   -0.92186E-04   816   0.574E-01    0.277E-01
DAV:   9    -0.335780183311E+03   -0.41120E-04   -0.74728E-04   788   0.494E-01    0.209E-01
DAV:  10    -0.335780226322E+03   -0.43011E-04   -0.62801E-04   764   0.503E-01    0.158E-01
DAV:  11    -0.335780269426E+03   -0.43104E-04   -0.60446E-04   760   0.437E-01    0.119E-01
DAV:  12    -0.335780309011E+03   -0.39585E-04   -0.50756E-04   752   0.451E-01    0.904E-02
DAV:  13    -0.335780349587E+03   -0.40576E-04   -0.49591E-04   740   0.392E-01    0.680E-02
DAV:  14    -0.335780387646E+03   -0.38058E-04   -0.43622E-04   728   0.411E-01
   1 F= -.33578039E+03 E0= -.33578039E+03  d E =-.569522E-12
```

```
* Integrated atomic properties
# Integrable properties 1 to 4
# Id   cp   ncp   Name  Z   mult     Volume            Pop             Lap          electrons
  1    1    1      O    8   --   1.02796065E+02  9.32563070E+00  1.72068189E-01  7.34187017E+00
  2    2    2      O    8   --   1.16589426E+02  9.48280709E+00 -1.03519385E-01  7.33035752E+00
  3    3    3      O    8   --   1.14775295E+02  9.31834909E+00 -7.38840063E-01  7.31719883E+00
  4    4    4      O    8   --   1.01730010E+02  9.25631563E+00  1.05090267E-01  7.30660418E+00
  5    5    5      O    8   --   1.29697262E+02  9.32652969E+00  6.89500562E-03  7.34159727E+00
  6    6    6      O    8   --   1.00404316E+02  9.34234461E+00  3.74313522E-02  7.35345738E+00
  7    7    7      O    8   --   1.06033283E+02  9.31499478E+00 -3.03182793E-01  7.31150613E+00
  8    8    8      O    8   --   1.11591976E+02  9.44103601E+00  9.41310105E-01  7.34066600E+00
  9    9    9      O    8   --   9.85956562E+01  9.29895269E+00  9.51425617E-02  7.36110424E+00
  10   10   10     O    8   --   1.15296527E+02  9.45739811E+00  5.26824974E+00  7.34545635E+00
  11   11   11     O    8   --   8.92793249E+01  9.32306452E+00 -4.32196632E-01  7.32216925E+00
  12   12   12     O    8   --   1.17106264E+02  9.37738189E+00 -1.30826746E+00  7.31704056E+00
  13   13   13     O    8   --   1.10516999E+02  9.30263761E+00  2.34923537E-01  7.33373027E+00
  14   14   14     O    8   --   1.09159892E+02  9.30802380E+00 -2.83523887E-01  7.33702143E+00
  15   15   15     O    8   --   9.92570837E+01  9.41108255E+00 -9.72776067E-02  7.34108899E+00
  16   16   16     O    8   --   1.02696481E+02  9.32833339E+00  1.68452965E-01  7.31233253E+00
  17   17   17     O    8   --   9.75547639E+01  9.31966385E+00 -7.71467181E-01  7.32562681E+00
  18   18   18     O    8   --   9.58089850E+01  9.34970331E+00 -1.36414228E+00  7.34171166E+00
  19   19   19     O    8   --   1.02603299E+02  9.52853843E+00 -9.98403884E-02  7.33015681E+00
  20   20   20     O    8   --   1.09003194E+02  9.33410288E+00 -3.34457949E-01  7.33437428E+00
  21   21   21     O    8   --   9.45916998E+01  9.25823449E+00  1.92273886E+00  7.32343578E+00
  22   22   22     O    8   --   9.91394351E+01  9.31703178E+00 -1.18669484E+00  7.33871366E+00
  23   23   23     O    8   --   9.79679281E+01  9.27259099E+00  2.85403534E-01  7.35720094E+00
  24   24   24     O    8   --   9.58926082E+01  9.33558935E+00 -2.40225707E-01  7.32586739E+00
  25   25   25     O    8   --   1.00772020E+02  9.02474804E+00  9.01423193E-01  7.03159169E+00
  26   26   26     O    8   --   1.00616818E+02  9.07321996E+00 -5.02169185E-01  7.08999762E+00
  27   27   27     O    8   --   1.16948004E+02  9.20725281E+00 -1.12175824E+00  7.21698766E+00
  28   28   28     O    8   --   1.28861234E+02  9.14679478E+00  1.49526839E+00  7.20355376E+00
  29   29   29     S    16  --   2.58369714E+01  1.23207309E+01  1.90313090E+00  2.11173690E+00
  30   30   30     S    16  --   2.52064811E+01  1.14676252E+01  5.50424686E-01  2.12793500E+00
  31   31   31     S    16  --   2.58642043E+01  1.19291213E+01  2.79200266E-01  2.12108947E+00
  32   32   32     S    16  --   2.55750039E+01  1.15321186E+01  1.63340035E-01  2.12295847E+00
  33   33   33     S    16  --   2.60725621E+01  1.14840240E+01  2.52990102E-01  2.13691316E+00
  34   34   34     S    16  --   2.55112255E+01  1.18517088E+01 -6.62696339E-01  2.10672730E+00
  35   35   35     S    16  --   1.04911829E+02  1.30625656E+01  7.63442754E-01  3.59977776E+00
  36   36   36     Ti   22  --   4.94297350E+01  1.82625421E+01  8.31884595E-02  9.57656994E+00
  37   37   37     Ti   22  --   4.71184217E+01  2.01114720E+01  3.82216006E-01  9.54651825E+00
  38   38   38     Sn   50  --   6.67041137E+01  5.71517071E+01 -1.81119235E+00  1.12846372E+01
  39   39   39     Sn   50  --   1.66292086E+02  4.59291278E+01  1.83343053E-01  1.24079878E+01
  40   40   40     Sn   50  --   1.52326429E+02  4.98757681E+01 -4.83422166E+00  1.23247320E+01
------------------------------------------------------------------------------------------------
  Sum                            3.70613491E+03  5.35760864E+02  1.20907728E-11  2.76000002E+02
```

The error bar is the root of the sum of the squares of the two changes in each element's mean. It covers the settings and the choice between these two functionals, and not the choice of how to divide space.

| Element | First run (e) | Lighter settings (e) | HSE06 (e) | ± |
| --- | --- | --- | --- | --- |
| Ti | +2.368 | +2.363 | +2.438 | 0.075 |
| Sn | +1.976 | +1.976 | +1.994 | 0.018 |
| S | +3.682 | +3.653 | +3.668 | 0.032 |
| O | -1.301 | -1.294 | -1.305 | 0.013 |

Hirshfeld's rule divides space otherwise. It shares the density at each point among the atoms in proportion to their free, neutral densities, and usually gives smaller charges. Here it was applied to the smooth valence density of the first run.

```
* Integrated atomic properties
# Integrable properties 1 to 4
# Id   cp   ncp   Name  Z   mult     Volume            Pop             Lap          electrons
  1    1    1      O    8   --   6.98867394E+01  8.23149041E+00 -2.14707412E+00  6.23635307E+00
  2    2    2      O    8   --   7.22075144E+01  8.22831090E+00 -2.25148783E+00  6.22955115E+00
  3    3    3      O    8   --   7.62713125E+01  8.20218142E+00 -1.95206390E+00  6.23048563E+00
  4    4    4      O    8   --   6.59311862E+01  8.24511748E+00 -2.31412618E+00  6.21695757E+00
  5    5    5      O    8   --   8.21846195E+01  8.28025068E+00 -2.03610634E+00  6.24636086E+00
  6    6    6      O    8   --   6.59419398E+01  8.21206650E+00 -2.29752828E+00  6.23467003E+00
  7    7    7      O    8   --   6.92657937E+01  8.26493624E+00 -2.31423238E+00  6.22213488E+00
  8    8    8      O    8   --   7.30773479E+01  8.24388464E+00 -2.08412370E+00  6.22483280E+00
  9    9    9      O    8   --   6.37340270E+01  8.34213110E+00 -2.36595604E+00  6.22598761E+00
  10   10   10     O    8   --   7.55050014E+01  8.24521978E+00 -2.23102449E+00  6.23015995E+00
  11   11   11     O    8   --   5.93911989E+01  8.22770688E+00 -2.31608514E+00  6.21397406E+00
  12   12   12     O    8   --   8.02018569E+01  8.27346176E+00 -1.88174951E+00  6.24353645E+00
  13   13   13     O    8   --   6.97789129E+01  8.23957060E+00 -2.25386726E+00  6.22957983E+00
  14   14   14     O    8   --   6.80627988E+01  8.25032837E+00 -2.32458277E+00  6.22028004E+00
  15   15   15     O    8   --   6.48836252E+01  8.23023537E+00 -2.28278868E+00  6.21751284E+00
  16   16   16     O    8   --   6.54197746E+01  8.21668076E+00 -2.26849025E+00  6.22263668E+00
  17   17   17     O    8   --   6.36307020E+01  8.22145640E+00 -2.35692629E+00  6.23200196E+00
  18   18   18     O    8   --   6.26400252E+01  8.21386031E+00 -2.37437081E+00  6.21202823E+00
  19   19   19     O    8   --   6.71333158E+01  8.20066539E+00 -2.32771998E+00  6.21120693E+00
  20   20   20     O    8   --   7.29796884E+01  8.25823333E+00 -2.20159513E+00  6.22725457E+00
  21   21   21     O    8   --   6.30321834E+01  8.26852561E+00 -2.31293227E+00  6.22064120E+00
  22   22   22     O    8   --   6.35188947E+01  8.20976657E+00 -2.32518292E+00  6.21509785E+00
  23   23   23     O    8   --   6.41820718E+01  8.21668741E+00 -2.26671918E+00  6.22893369E+00
  24   24   24     O    8   --   6.26136028E+01  8.21303406E+00 -2.29298590E+00  6.22640602E+00
  25   25   25     O    8   --   6.50265001E+01  8.31429917E+00 -1.84544002E+00  6.33514276E+00
  26   26   26     O    8   --   6.43001936E+01  8.32496585E+00 -1.90842862E+00  6.34611408E+00
  27   27   27     O    8   --   8.34222366E+01  8.17398758E+00 -1.88142149E+00  6.18134611E+00
  28   28   28     O    8   --   8.84303366E+01  8.18532012E+00 -1.83233096E+00  6.18020199E+00
  29   29   29     S    16  --   1.05895142E+02  1.50814674E+01  5.63854819E+00  5.49459560E+00
  30   30   30     S    16  --   9.81841597E+01  1.55506677E+01  5.67682789E+00  5.50521745E+00
  31   31   31     S    16  --   1.13520807E+02  1.79116753E+01  5.52714620E+00  5.48066884E+00
  32   32   32     S    16  --   1.02521972E+02  1.54585117E+01  5.65037425E+00  5.50630330E+00
  33   33   33     S    16  --   1.04453615E+02  1.67256608E+01  5.58534874E+00  5.50843613E+00
  34   34   34     S    16  --   1.00945132E+02  1.55784989E+01  5.55513257E+00  5.49298348E+00
  35   35   35     S    16  --   1.63051416E+02  1.53984103E+01  3.39843224E+00  5.57327390E+00
  36   36   36     Ti   22  --   1.58410218E+02  2.08357343E+01  5.59777080E+00  1.14170049E+01
  37   37   37     Ti   22  --   1.60561369E+02  2.12083987E+01  5.61063946E+00  1.14137857E+01
  38   38   38     Sn   50  --   1.70827310E+02  4.76036214E+01  5.66666564E+00  1.32591950E+01
  39   39   39     Sn   50  --   2.43228658E+02  4.85718344E+01  3.55248470E+00  1.34823093E+01
  40   40   40     Sn   50  --   2.41881712E+02  4.79381790E+01  3.78796978E+00  1.34048387E+01
------------------------------------------------------------------------------------------------
  Sum                            3.70613491E+03  5.28597035E+02 -2.55022670E-11  2.76000001E+02
```

critic2 took 13.6 s, reading the grids included, with 16 threads (Intel(R) Xeon(R) Processor @ 2.80GHz).

| Element | Valence | Mean N | Hirshfeld charge (e) | Bader charge (e) |
| --- | --- | --- | --- | --- |
| Ti | 12 | 11.415 | +0.585 | +2.368 |
| Sn | 14 | 13.382 | +0.618 | +1.976 |
| S | 6 | 5.509 | +0.491 | +3.682 |
| O | 6 | 6.231 | -0.231 | -1.301 |

The nominal charges are oxidation states that were assumed with the composition, and not calculated, so they need not be this structure's. Against them the mean Bader charges are Ti +2.37 for +4 (59%), Sn +1.98 for +2 (99%), S +3.68 for +6 (61%) and O -1.30 for -2 (65%).

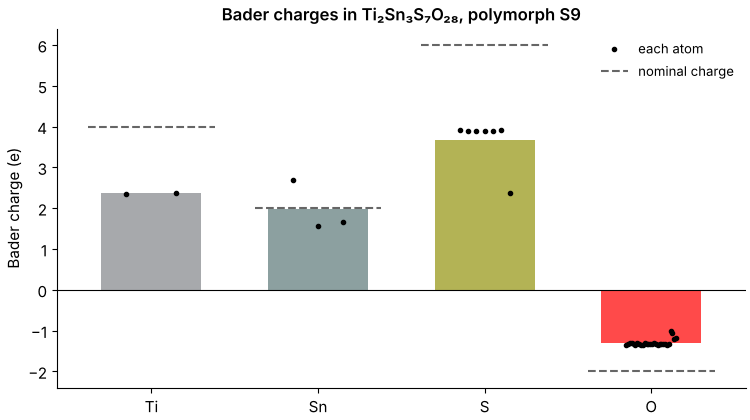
The Bader charge of each atom (dots) and each element's mean (bars), with the assumed nominal charges (dashed).

Neighbours are pairs with no third atom in the sphere that they span, and within 1.2 times either atom's nearest distance, with each distance scaled by the two covalent radii. A contact with under a fifth of the density of the densest one between the same elements is left out, as is one whose line dips twice. Along each pair's straight line the density of all electrons was interpolated, and its least value found. That lies close to the bond critical point of an unbent bond. It is low where closed shells touch, and higher where electrons are shared. Its place divides the distance into two radii.

| Pair | Distance (Å) | In the cell | Least density (e/Å³) | First radius (Å) | Second radius (Å) |
| --- | --- | --- | --- | --- | --- |
| S5–O12 | 1.425 | 1 | 2.314 | 0.57 | 0.85 |
| S1–O3 | 1.428 | 1 | 2.309 | 0.57 | 0.86 |
| S6–O8 | 1.437 | 1 | 2.271 | 0.57 | 0.86 |
| S3–O5 | 1.439 | 1 | 2.240 | 0.58 | 0.86 |
| S7–O28 | 1.440 | 1 | 2.156 | 0.58 | 0.86 |
| S7–O27 | 1.444 | 1 | 2.140 | 0.58 | 0.87 |
| S5–O23 | 1.455 | 1 | 2.162 | 0.58 | 0.87 |
| S2–O1 | 1.459 | 1 | 2.165 | 0.58 | 0.88 |
| S4–O10 | 1.464 | 1 | 2.131 | 0.59 | 0.88 |
| S4–O20 | 1.467 | 1 | 2.133 | 0.59 | 0.88 |
| S2–O6 | 1.469 | 1 | 2.097 | 0.59 | 0.88 |
| S2–O15 | 1.473 | 1 | 2.078 | 0.59 | 0.88 |
| S4–O9 | 1.478 | 1 | 2.062 | 0.59 | 0.89 |
| S6–O22 | 1.480 | 1 | 2.063 | 0.59 | 0.89 |
| S1–O18 | 1.484 | 1 | 2.017 | 0.59 | 0.89 |
| S6–O11 | 1.484 | 1 | 2.031 | 0.59 | 0.89 |
| S3–O2 | 1.486 | 1 | 2.029 | 0.59 | 0.89 |
| S1–O14 | 1.490 | 1 | 2.029 | 0.60 | 0.89 |
| S6–O19 | 1.493 | 1 | 1.993 | 0.60 | 0.90 |
| S3–O13 | 1.495 | 1 | 2.000 | 0.60 | 0.90 |
| S4–O24 | 1.495 | 1 | 1.993 | 0.60 | 0.90 |
| S1–O4 | 1.498 | 1 | 1.975 | 0.60 | 0.90 |
| S3–O16 | 1.499 | 1 | 1.969 | 0.60 | 0.90 |
| S2–O17 | 1.515 | 1 | 1.900 | 0.61 | 0.91 |
| S5–O21 | 1.519 | 1 | 1.895 | 0.61 | 0.91 |
| S5–O7 | 1.519 | 1 | 1.887 | 0.61 | 0.91 |
| Ti1–O25 | 1.689 | 1 | 1.441 | 0.86 | 0.83 |
| Ti2–O26 | 1.753 | 1 | 1.204 | 0.89 | 0.86 |
| Ti2–O4 | 1.929 | 1 | 0.701 | 0.96 | 0.96 |
| Ti2–O11 | 1.944 | 1 | 0.675 | 0.97 | 0.97 |
| Ti1–O16 | 1.992 | 1 | 0.592 | 1.00 | 1.00 |
| Ti1–O24 | 2.001 | 1 | 0.587 | 1.00 | 1.00 |
| Ti2–O22 | 2.020 | 1 | 0.571 | 1.01 | 1.01 |
| Ti1–O13 | 2.022 | 1 | 0.556 | 1.01 | 1.01 |
| Ti2–O14 | 2.027 | 1 | 0.565 | 1.01 | 1.01 |
| Ti2–O2 | 2.051 | 1 | 0.503 | 1.03 | 1.03 |
| Ti1–O15 | 2.092 | 1 | 0.449 | 1.03 | 1.07 |
| Ti1–O23 | 2.124 | 1 | 0.415 | 1.06 | 1.06 |
| Sn1–O26 | 1.989 | 1 | 0.787 | 1.01 | 0.97 |
| Sn1–O7 | 2.036 | 1 | 0.684 | 1.04 | 1.00 |
| Sn1–O21 | 2.037 | 1 | 0.688 | 1.04 | 1.00 |
| Sn1–O17 | 2.049 | 1 | 0.652 | 1.04 | 1.00 |
| Sn1–O18 | 2.079 | 1 | 0.601 | 1.06 | 1.02 |
| Sn1–O19 | 2.096 | 1 | 0.585 | 1.07 | 1.03 |
| Sn2–O25 | 2.117 | 1 | 0.575 | 1.08 | 1.04 |
| Sn2–O9 | 2.169 | 1 | 0.486 | 1.11 | 1.06 |
| Sn3–O10 | 2.229 | 1 | 0.434 | 1.14 | 1.09 |
| Sn3–O6 | 2.277 | 1 | 0.374 | 1.16 | 1.12 |
| Sn2–O20 | 2.291 | 1 | 0.387 | 1.17 | 1.12 |
| Sn3–O1 | 2.354 | 1 | 0.335 | 1.20 | 1.15 |
| Sn3–O5 | 2.614 | 1 | 0.182 | 1.36 | 1.25 |

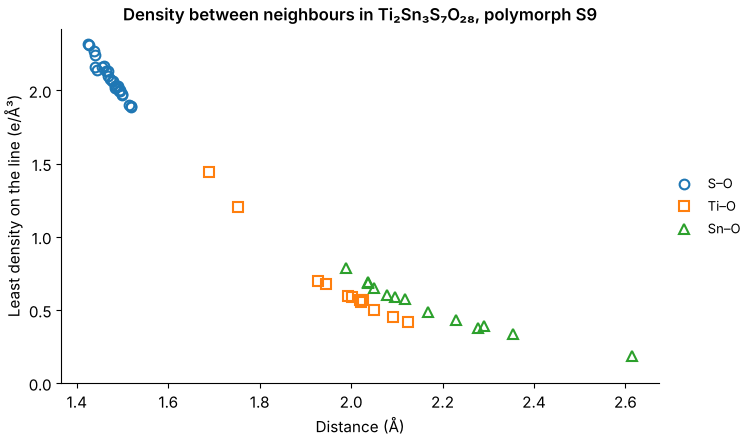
The least electron density on the straight line between each pair of neighbours, against their distance.

This is the density in e/Å³ along the densest contact of each pair of elements, against the share of the way from the first atom to the second.

| Share | S–O, 1.43 Å | Ti–O, 1.69 Å | Sn–O, 1.99 Å |
| --- | --- | --- | --- |
| 0.15 | 54.8 | 21.4 | 35 |
| 0.20 | 21.1 | 10.6 | 22.6 |
| 0.25 | 8.01 | 8.14 | 12.8 |
| 0.30 | 3.71 | 5.69 | 6.25 |
| 0.35 | 2.52 | 3.67 | 2.98 |
| 0.40 | 2.31 | 2.39 | 1.54 |
| 0.45 | 2.39 | 1.7 | 0.967 |
| 0.50 | 2.58 | 1.45 | 0.793 |
| 0.55 | 2.84 | 1.51 | 0.835 |
| 0.60 | 3.21 | 1.83 | 1.04 |
| 0.65 | 3.72 | 2.41 | 1.44 |
| 0.70 | 4.38 | 3.28 | 2.08 |
| 0.75 | 5.17 | 4.47 | 3.06 |
| 0.80 | 6.18 | 5.93 | 4.45 |
| 0.85 | 9.75 | 8.03 | 6.19 |

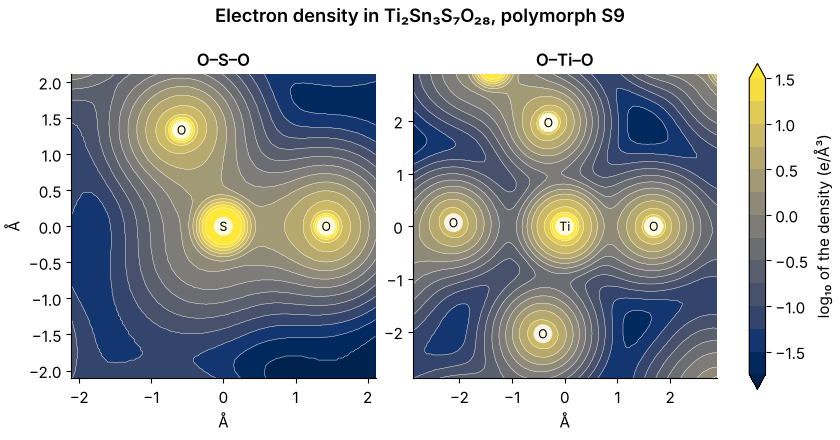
The density of all electrons in planes through O–S–O and O–Ti–O, with contours a quarter of a decade apart. Atoms within 0.35 Å of a plane are labelled.

The electron localisation function, ELF, is near 1 where electrons pair, 0.5 in a uniform gas, and near 0 between closed shells. It was found from the smooth valence orbitals on a grid of 30×60×80 points, so it is only qualitative near a nucleus, and means nothing inside the cores. These are its values along the same lines.

| Share | S–O | Ti–O | Sn–O |
| --- | --- | --- | --- |
| 0.25 | 0.43 | 0.78 | 0.03 |
| 0.30 | 0.60 | 0.76 | 0.10 |
| 0.35 | 0.72 | 0.66 | 0.17 |
| 0.40 | 0.78 | 0.47 | 0.23 |
| 0.45 | 0.81 | 0.31 | 0.26 |
| 0.50 | 0.83 | 0.29 | 0.30 |
| 0.55 | 0.82 | 0.42 | 0.44 |
| 0.60 | 0.80 | 0.62 | 0.64 |
| 0.65 | 0.75 | 0.76 | 0.78 |
| 0.70 | 0.68 | 0.80 | 0.82 |
| 0.75 | 0.57 | 0.77 | 0.80 |

| Pair | Mean ELF where the density is least |
| --- | --- |
| S–O | 0.81 |
| Ti–O | 0.17 |
| Sn–O | 0.22 |

Its maxima above 0.6 that lie over 0.45 Å from every nucleus mark bonding pairs, lone pairs, or the closed outer shell of an anion or a cation. One this close to a heavy atom can lie inside its core. In a void with almost no density the function is unreliable. Those over 0.5 Å beyond the nearest atom's covalent radius aren't listed. This is the highest beside each site.

| Nearest site | ELF | Fractional position | Distance (Å) | Next nearest | Its distance (Å) |
| --- | --- | --- | --- | --- | --- |
| S7 | 0.99 | 0.500 0.150 0.775 | 0.84 | O28 | 2.01 |
| O28 | 0.90 | 0.400 0.950 0.950 | 0.62 | S7 | 1.85 |
| O27 | 0.89 | 0.900 0.150 0.850 | 0.65 | S7 | 1.90 |
| O21 | 0.89 | 0.867 0.483 0.975 | 0.56 | S5 | 1.76 |
| O19 | 0.89 | 0.867 0.383 0.788 | 0.63 | S6 | 1.84 |
| O7 | 0.89 | 0.333 0.667 0.000 | 0.62 | S5 | 1.88 |
| O17 | 0.89 | 0.467 0.300 0.925 | 0.62 | S2 | 1.79 |
| O18 | 0.89 | 0.800 0.750 0.788 | 0.58 | S1 | 1.72 |
| O1 | 0.89 | 0.967 0.283 0.038 | 0.60 | S2 | 1.84 |
| O11 | 0.89 | 0.700 0.567 0.525 | 0.60 | S6 | 1.79 |
| O13 | 0.89 | 0.267 0.667 0.212 | 0.60 | S3 | 1.80 |
| O20 | 0.89 | 0.433 0.100 0.325 | 0.60 | S4 | 1.86 |
| O4 | 0.89 | 0.967 0.817 0.538 | 0.59 | S1 | 1.75 |
| O16 | 0.89 | 0.733 0.533 0.388 | 0.60 | S3 | 1.84 |
| O14 | 0.89 | 0.500 0.867 0.550 | 0.58 | S1 | 1.79 |
| O24 | 0.89 | 0.733 0.317 0.238 | 0.65 | S4 | 1.84 |
| O22 | 0.89 | 0.167 0.450 0.550 | 0.61 | S6 | 1.80 |
| O15 | 0.89 | 0.433 0.383 0.150 | 0.62 | S2 | 1.78 |
| O10 | 0.89 | 0.967 0.983 0.300 | 0.62 | S4 | 1.75 |
| O9 | 0.89 | 0.867 0.050 0.475 | 0.64 | S4 | 1.79 |
| O8 | 0.88 | 0.733 0.250 0.650 | 0.60 | S6 | 1.78 |
| O12 | 0.88 | 0.867 0.833 0.925 | 0.60 | S5 | 1.84 |
| O3 | 0.88 | 0.767 0.033 0.625 | 0.58 | S1 | 1.81 |
| O6 | 0.88 | 0.433 0.100 0.150 | 0.61 | S2 | 1.76 |
| O2 | 0.88 | 0.233 0.717 0.412 | 0.59 | S3 | 1.76 |
| O23 | 0.88 | 0.800 0.617 0.138 | 0.61 | S5 | 1.71 |
| O5 | 0.88 | 0.533 0.867 0.250 | 0.61 | S3 | 1.82 |
| O26 | 0.86 | 0.167 0.567 0.762 | 0.62 | Ti2 | 2.07 |
| O25 | 0.86 | 0.267 0.383 0.412 | 0.56 | Ti1 | 2.09 |
| Sn2 | 0.85 | 0.300 0.117 0.638 | 1.53 | O3 | 2.55 |
| Ti1 | 0.85 | 0.133 0.417 0.262 | 0.51 | O25 | 1.58 |
| Ti2 | 0.85 | 0.233 0.617 0.600 | 0.48 | O22 | 1.57 |
| S5 | 0.84 | 0.900 0.600 0.975 | 0.70 | O21 | 0.83 |
| S6 | 0.84 | 0.967 0.450 0.612 | 0.69 | O22 | 0.79 |
| S3 | 0.84 | 0.433 0.683 0.362 | 0.69 | O2 | 0.79 |
| S2 | 0.83 | 0.400 0.200 0.088 | 0.73 | O6 | 0.74 |
| Sn3 | 0.79 | 0.133 0.883 0.100 | 1.51 | O28 | 2.49 |

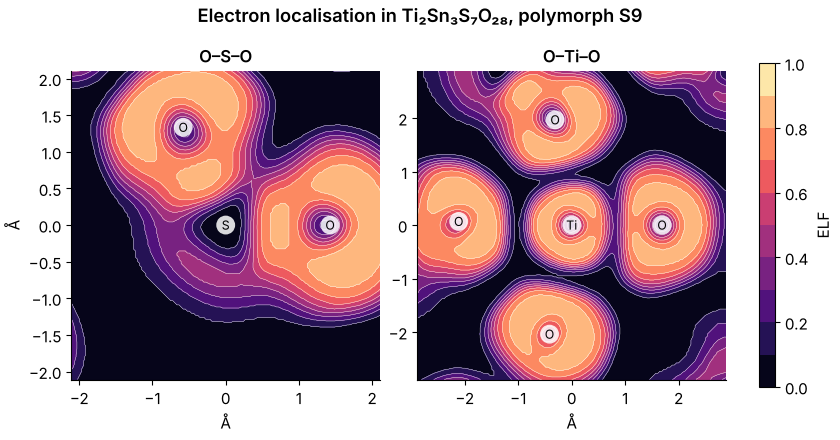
The electron localisation function of the valence electrons in planes through O–S–O and O–Ti–O. Atoms within 0.35 Å of a plane are labelled, and values inside their cores mean nothing. Any specks or ragged edges where the density is low are numerical noise.

VASP averages an electron's electrostatic energy in the smooth density over a small sphere round each nucleus. Between atoms of one element, a lower energy tends to bind the core electrons more tightly. It isn't a core level, which also feels exchange and correlation, and the true shape of the atom's own shells inside its sphere. So calculated core levels can split by more or less. These are VASP's values in eV, with the atoms in order of atomic number.

```
 average (electrostatic) potential at core
       1-121.3716       2-121.4428       3-121.3847       4-122.2472       5-120.8796
       6-121.6096       7-122.0209       8-121.5571       9-121.4795      10-121.3387
      11-122.2521      12-120.9238      13-121.4655      14-122.1084      15-121.7415
      16-121.5569      17-122.1101      18-122.1781      19-122.2685      20-121.2506
      21-122.0490      22-122.1114      23-121.4062      24-121.5701      25-120.7958
      26-121.2801      27-121.8580      28-121.8428      29-146.3696      30-146.2255
      31-145.8456      32-145.8594      33-146.0077      34-146.4442      35-144.3119
      36-107.4477      37-108.0440      38 -84.0124      39 -82.3336      40 -82.6377
```

| Site | Energy at the core (eV) | Below the element's mean (eV) | Madelung potential of the Bader charges (V) | Of the nominal charges (V) |
| --- | --- | --- | --- | --- |
| Ti1 | -107.448 | -0.30 | -27.32 | -45.40 |
| Ti2 | -108.044 | +0.30 | -24.64 | -42.70 |
| Sn1 | -84.012 | +1.02 | -25.29 | -30.88 |
| Sn2 | -82.334 | -0.66 | -15.15 | -19.85 |
| Sn3 | -82.638 | -0.36 | -18.70 | -23.33 |
| S1 | -146.370 | +0.50 | -43.51 | -66.89 |
| S2 | -146.226 | +0.36 | -46.44 | -71.13 |
| S3 | -145.846 | -0.02 | -47.03 | -71.20 |
| S4 | -145.859 | -0.01 | -47.21 | -71.56 |
| S5 | -146.008 | +0.14 | -45.33 | -73.36 |
| S6 | -146.444 | +0.58 | -43.21 | -66.56 |
| S7 | -144.312 | -1.55 | -27.31 | -53.36 |
| O1 | -121.372 | -0.27 | +19.72 | +29.92 |
| O2 | -121.443 | -0.20 | +20.46 | +32.27 |
| O3 | -121.385 | -0.26 | +22.32 | +37.91 |
| O4 | -122.247 | +0.60 | +23.05 | +35.33 |
| O5 | -120.880 | -0.77 | +18.97 | +29.15 |
| O6 | -121.610 | -0.04 | +19.20 | +29.89 |
| O7 | -122.021 | +0.37 | +22.11 | +26.45 |
| O8 | -121.557 | -0.09 | +22.90 | +36.70 |
| O9 | -121.480 | -0.17 | +20.50 | +30.87 |
| O10 | -121.339 | -0.31 | +19.11 | +29.03 |
| O11 | -122.252 | +0.61 | +24.29 | +36.36 |
| O12 | -120.924 | -0.72 | +19.66 | +29.40 |
| O13 | -121.466 | -0.18 | +20.17 | +31.48 |
| O14 | -122.108 | +0.46 | +23.51 | +35.72 |
| O15 | -121.742 | +0.10 | +20.99 | +31.51 |
| O16 | -121.557 | -0.09 | +20.29 | +32.17 |
| O17 | -122.110 | +0.46 | +22.10 | +29.29 |
| O18 | -122.178 | +0.53 | +24.75 | +31.14 |
| O19 | -122.269 | +0.62 | +24.28 | +31.77 |
| O20 | -121.251 | -0.40 | +19.39 | +29.40 |
| O21 | -122.049 | +0.40 | +22.18 | +24.99 |
| O22 | -122.111 | +0.46 | +23.88 | +35.73 |
| O23 | -121.406 | -0.24 | +21.58 | +31.91 |
| O24 | -121.570 | -0.08 | +20.44 | +31.90 |
| O25 | -120.796 | -0.85 | +11.95 | +21.93 |
| O26 | -121.280 | -0.37 | +17.45 | +21.55 |
| O27 | -121.858 | +0.21 | +14.16 | +36.69 |
| O28 | -121.843 | +0.20 | +13.93 | +35.84 |

The Madelung potentials are Ewald sums over point charges at the other nuclei. A higher one binds electrons more tightly, but it leaves out the atom's own charge and the shapes of its neighbours, so it need not follow small shifts. Their energy, E = ½ Σ qV, is -26.57 eV per atom with the Bader charges and -63.72 with the nominal ones.

## Thermal expansion and heat capacity of polymorph S9

The phonons here are calculated in the learned interatomic potential that was used for the structure search.

A harmonic crystal doesn't expand. A real one does because its frequencies change with strain, so that straining it can lower the phonons' free energy at the cost of some elastic energy. Two routes are taken. The first expands to first order about the static structure, which gives every direction. The second finds the least of the free energy over several volumes, which also gives the bulk modulus against temperature, but it keeps the static shape of the cell at each volume. Neither includes the change of frequency that the phonons' own amplitudes bring.

### Polymorph S9

The structure (P1, 40 atoms) was taken from DFT and relaxed again in the learned potential, since phonons need a structure at rest in the forces that are used. Its volume went from 13.730 to 13.856 Å³ per atom, a change of 0.9%, and the furthest that an atom moved within the cell was 0.141 Å. The conventional cell is then a = 4.942, b = 9.527 and c = 12.279 Å, with α = 76.1°, β = 81.5° and γ = 84.9°.

The force constants come from moving each of the 40 atoms of the primitive cell by ±0.02 Å along three axes, in a supercell of 3160 atoms whose shortest repeat is 37.7 Å. On a mesh of 12×6×6 wave vectors, which avoids Γ, the frequencies reach 41.10 THz and average 15.04 THz. As interpolated, the lowest is imaginary, at 0.22i THz, and the 0.00% of the modes that are imaginary or under 0.1 THz are left out of every sum.

The softest interpolated modes were calculated again in supercells that hold their wave vectors, which are given in the conventional cell's reciprocal axes.

| q | Atoms in the supercell | Lowest mode as interpolated (THz) | Calculated directly (THz) |
| --- | --- | --- | --- |
| (−1/21, −2/21, −2/21) | 840 | 0.22i | 0.33 |
| (0, 1/8, 0) | 320 | 0.21i | 0.21 |

The mesh's modes are spread as follows, per atom of the crystal. Each mode is divided among the elements by their shares of its kinetic energy.

| Frequency (THz) | All | O | S | Ti | Sn |
| --- | --- | --- | --- | --- | --- |
| 0.00 to 1.37 | 0.0574 | 0.0230 | 0.0105 | 0.0036 | 0.0204 |
| 1.37 to 2.74 | 0.2390 | 0.1031 | 0.0396 | 0.0105 | 0.0858 |
| 2.74 to 4.11 | 0.2502 | 0.1617 | 0.0414 | 0.0078 | 0.0392 |
| 4.11 to 5.48 | 0.2751 | 0.2011 | 0.0337 | 0.0102 | 0.0300 |
| 5.48 to 6.85 | 0.2260 | 0.1675 | 0.0302 | 0.0123 | 0.0160 |
| 6.85 to 8.22 | 0.1617 | 0.1247 | 0.0193 | 0.0098 | 0.0079 |
| 8.22 to 9.59 | 0.1537 | 0.1062 | 0.0147 | 0.0236 | 0.0092 |
| 9.59 to 10.96 | 0.0852 | 0.0495 | 0.0051 | 0.0238 | 0.0068 |
| 10.96 to 12.33 | 0.0458 | 0.0242 | 0.0017 | 0.0177 | 0.0022 |
| 12.33 to 13.70 | 0.1164 | 0.1080 | 0.0018 | 0.0052 | 0.0014 |
| 13.70 to 15.07 | 0.1892 | 0.1752 | 0.0039 | 0.0073 | 0.0028 |
| 15.07 to 16.44 | 0.0500 | 0.0422 | 0.0071 | 0.0005 | 0.0002 |
| 16.44 to 17.81 | 0.0319 | 0.0244 | 0.0072 | 0.0003 | 0.0000 |
| 17.81 to 19.18 | 0.1932 | 0.1458 | 0.0451 | 0.0017 | 0.0005 |
| 19.18 to 20.55 | 0.1992 | 0.1417 | 0.0523 | 0.0034 | 0.0018 |
| 20.55 to 21.92 | 0.0257 | 0.0173 | 0.0065 | 0.0017 | 0.0002 |
| 23.30 to 24.67 | 0.0250 | 0.0206 | 0.0011 | 0.0032 | 0.0001 |
| 26.04 to 27.41 | 0.0250 | 0.0189 | 0.0009 | 0.0051 | 0.0000 |
| 27.41 to 28.78 | 0.0041 | 0.0027 | 0.0014 | 0.0000 | 0.0000 |
| 28.78 to 30.15 | 0.0559 | 0.0392 | 0.0163 | 0.0003 | 0.0001 |
| 30.15 to 31.52 | 0.1226 | 0.0942 | 0.0277 | 0.0006 | 0.0001 |
| 31.52 to 32.89 | 0.1182 | 0.0961 | 0.0215 | 0.0005 | 0.0001 |
| 32.89 to 34.26 | 0.0684 | 0.0431 | 0.0250 | 0.0002 | 0.0000 |
| 34.26 to 35.63 | 0.0921 | 0.0595 | 0.0323 | 0.0002 | 0.0000 |
| 35.63 to 37.00 | 0.0560 | 0.0342 | 0.0216 | 0.0002 | 0.0000 |
| 37.00 to 38.37 | 0.0441 | 0.0254 | 0.0187 | 0.0001 | 0.0000 |
| 38.37 to 39.74 | 0.0263 | 0.0150 | 0.0113 | 0.0000 | 0.0000 |
| 39.74 to 41.11 | 0.0624 | 0.0355 | 0.0269 | 0.0000 | 0.0000 |

#### Heat capacity and entropy

With x = hν/kT, a mode adds k·x²eˣ/(eˣ − 1)² to the heat capacity, k[x/(eˣ − 1) − ln(1 − e⁻ˣ)] to the entropy, and hν/2 + kT ln(1 − e⁻ˣ) to the free energy. These are averaged over the mesh, and given per atom. The mean square frequency is 361.13 THz², which corresponds to a Debye temperature of (h/k)·√(5⟨ν²⟩/3) = 1177 K.

| T (K) | Free energy (meV) | Energy (meV) | Entropy (k) | Cv (k) | Cv (J/(g K)) |
| --- | --- | --- | --- | --- | --- |
| 0 | 93.32 | 93.32 | 0.0000 | 0.0000 | 0.0000 |
| 30 | 93.26 | 93.48 | 0.0868 | 0.1923 | 0.0569 |
| 40 | 93.15 | 93.70 | 0.1581 | 0.3099 | 0.0917 |
| 50 | 92.98 | 94.01 | 0.2400 | 0.4278 | 0.1266 |
| 75 | 92.22 | 95.23 | 0.4657 | 0.6955 | 0.2058 |
| 100 | 90.97 | 96.98 | 0.6970 | 0.9168 | 0.2712 |
| 125 | 89.22 | 99.16 | 0.9222 | 1.1031 | 0.3263 |
| 150 | 87.00 | 101.71 | 1.1379 | 1.2649 | 0.3742 |
| 200 | 81.22 | 107.77 | 1.5404 | 1.5365 | 0.4545 |
| 250 | 73.78 | 114.88 | 1.9078 | 1.7579 | 0.5200 |
| 300 | 64.82 | 122.86 | 2.2451 | 1.9418 | 0.5744 |
| 350 | 54.47 | 131.57 | 2.5563 | 2.0955 | 0.6199 |
| 400 | 42.83 | 140.88 | 2.8448 | 2.2238 | 0.6578 |
| 450 | 29.99 | 150.70 | 3.1131 | 2.3307 | 0.6895 |
| 500 | 16.03 | 160.94 | 3.3634 | 2.4197 | 0.7158 |
| 600 | −14.95 | 182.42 | 3.8173 | 2.5561 | 0.7561 |
| 700 | −49.61 | 204.88 | 4.2190 | 2.6525 | 0.7847 |
| 800 | −87.54 | 228.06 | 4.5780 | 2.7221 | 0.8053 |
| 900 | −128.41 | 251.74 | 4.9017 | 2.7735 | 0.8205 |
| 1000 | −171.94 | 275.82 | 5.1960 | 2.8123 | 0.8319 |

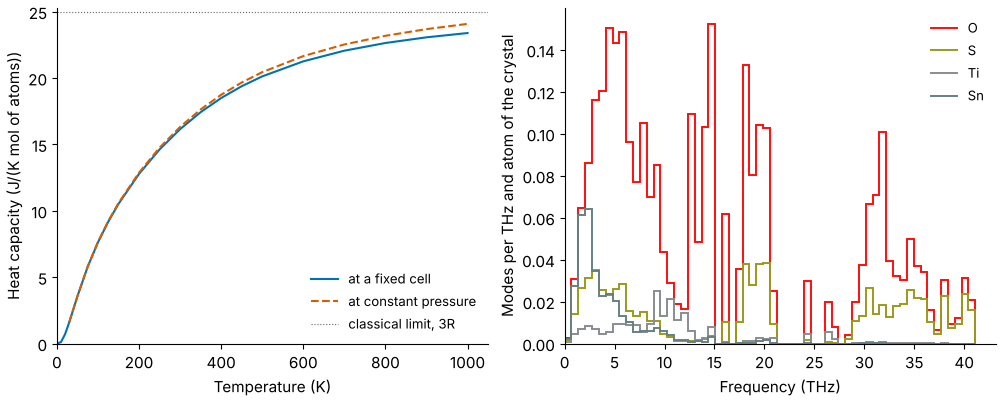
The lattice's heat capacity in S9 (left), and the density of the phonons from which it comes, divided among the elements by their shares of each mode's kinetic energy (right).

#### Stiffness

The cell was strained by ±0.6% in each of the six Voigt directions, with shears as engineering strains, and its atoms were relaxed each time. x, y and z are the Cartesian axes in which the conventional cell's unit vectors are a = (1.000, −0.001, 0.000), b = (0.089, 0.996, 0.000), c = (0.148, 0.227, 0.962). Stresses are in GPa, and positive in tension.

| Strain | xx | yy | zz | yz | xz | xy | Energy (meV/atom) | Largest shift (Å) |
| --- | --- | --- | --- | --- | --- | --- | --- | --- |
| +xx | 0.404 | 0.056 | 0.073 | 0.007 | −0.011 | 0.008 | 0.106 | 0.022 |
| −xx | −0.412 | −0.057 | −0.073 | −0.006 | 0.010 | −0.007 | 0.108 | 0.022 |
| +yy | 0.052 | 0.242 | 0.076 | 0.023 | −0.006 | 0.044 | 0.065 | 0.028 |
| −yy | −0.060 | −0.273 | −0.088 | −0.024 | 0.006 | −0.047 | 0.070 | 0.027 |
| +zz | 0.069 | 0.075 | 0.476 | 0.016 | −0.035 | 0.026 | 0.126 | 0.036 |
| −zz | −0.077 | −0.088 | −0.507 | −0.021 | 0.043 | −0.024 | 0.131 | 0.034 |
| +yz | 0.005 | 0.021 | 0.015 | 0.120 | 0.009 | −0.013 | 0.032 | 0.031 |
| −yz | −0.007 | −0.027 | −0.023 | −0.120 | −0.008 | 0.012 | 0.032 | 0.030 |
| +xz | −0.010 | −0.005 | −0.039 | 0.010 | 0.128 | 0.026 | 0.034 | 0.020 |
| −xz | 0.011 | 0.007 | 0.039 | −0.008 | −0.127 | −0.027 | 0.034 | 0.021 |
| +xy | 0.006 | 0.044 | 0.024 | −0.011 | 0.027 | 0.074 | 0.021 | 0.026 |
| −xy | −0.009 | −0.048 | −0.026 | 0.013 | −0.026 | −0.074 | 0.019 | 0.026 |

Each column of the stiffness is the difference between two such stresses over 0.012. So C₁₁ = (0.404 − (−0.412))/0.012 = 68.0 GPa. Making the matrix symmetric and giving it the relaxed structure's symmetry changes no entry by more than 0.1 GPa.

| C (GPa) | xx | yy | zz | yz | xz | xy |
| --- | --- | --- | --- | --- | --- | --- |
| xx | 68.0 | 9.4 | 12.2 | 1.1 | −1.8 | 1.3 |
| yy | 9.4 | 42.9 | 13.6 | 4.0 | −1.0 | 7.6 |
| zz | 12.2 | 13.6 | 81.9 | 3.1 | −6.5 | 4.1 |
| yz | 1.1 | 4.0 | 3.1 | 20.0 | 1.5 | −2.0 |
| xz | −1.8 | −1.0 | −6.5 | 1.5 | 21.3 | 4.4 |
| xy | 1.3 | 7.6 | 4.1 | −2.0 | 4.4 | 12.4 |

Its least eigenvalue is 7.9 GPa, so it resists every strain. Its inverse is the compliance S, and one over the sum of S's upper left nine entries is the static bulk modulus under even pressure, 23.1 GPa.

#### Grüneisen parameters

The force constants were calculated again in each of the twelve strained cells. A mode with eigenvector e and angular frequency ω then has γᵢ = −⟨e|∂D/∂εᵢ|e⟩/(2ω²) = −∂ln ω/∂εᵢ, where D is the dynamical matrix, and its volume parameter is the mean of γ along x, y and z. The optical modes at Γ are these. Modes within 0.005 THz share their mean. No separate long-range electric term is added to the phonons, so the splitting of longitudinal from transverse optical modes is missing at Γ and rough near it.

| Mode | THz | Mostly | γ xx | γ yy | γ zz | γ volume |
| --- | --- | --- | --- | --- | --- | --- |
| 4 | 1.14 | Sn 43% | 4.42 | 1.47 | −1.49 | 1.46 |
| 5 | 1.24 | O 51% | 1.51 | 0.43 | 0.16 | 0.70 |
| 6 | 1.41 | O 47% | 2.11 | 3.56 | 7.24 | 4.30 |
| 7 | 1.78 | Sn 48% | 0.53 | 1.12 | 0.53 | 0.73 |
| 8 | 1.88 | Sn 49% | 0.98 | 1.33 | 1.57 | 1.30 |
| 9 | 2.10 | O 54% | 1.25 | 1.17 | 1.19 | 1.21 |
| 10 | 2.31 | Sn 57% | 1.59 | 1.56 | 1.36 | 1.50 |
| 11 | 2.41 | O 49% | 0.94 | 1.76 | 3.37 | 2.02 |
| 12 | 2.52 | O 55% | 1.42 | 1.51 | 1.22 | 1.38 |
| 13 | 2.69 | O 57% | 0.88 | 2.31 | 0.85 | 1.35 |
| 14 | 2.80 | O 48% | 1.34 | 1.09 | 0.80 | 1.07 |
| 15 | 2.96 | O 51% | 0.59 | 1.49 | 2.17 | 1.42 |
| 16 | 3.13 | O 74% | 1.01 | 0.08 | 0.68 | 0.59 |
| 17 | 3.27 | O 59% | 0.22 | 0.30 | 0.44 | 0.32 |
| 18 | 3.34 | O 66% | 1.23 | 0.56 | 0.11 | 0.63 |
| 19 | 3.44 | O 54% | 0.62 | 1.38 | 2.18 | 1.40 |
| 20 | 3.51 | O 79% | 0.36 | 0.33 | 0.94 | 0.54 |
| 21 | 3.85 | O 78% | 0.57 | −0.02 | 0.33 | 0.30 |
| 22 | 4.13 | O 87% | 1.78 | 0.87 | 0.37 | 1.01 |
| 23 | 4.16 | O 80% | 0.93 | 0.59 | 0.74 | 0.75 |
| 24 | 4.19 | O 74% | 1.64 | 1.01 | 1.42 | 1.36 |
| 25 | 4.33 | O 75% | 0.68 | 0.42 | 1.16 | 0.75 |
| 26 | 4.36 | O 67% | 0.96 | 0.45 | 0.30 | 0.57 |
| 27 | 4.41 | O 63% | 0.40 | 0.75 | 0.43 | 0.53 |
| 28 | 4.51 | O 86% | 2.76 | 1.74 | 0.66 | 1.72 |
| 29 | 4.86 | O 66% | 0.53 | 0.73 | 1.37 | 0.87 |
| 30 | 4.99 | O 72% | 0.31 | 0.56 | 0.66 | 0.51 |
| 31 | 5.05 | O 68% | 0.61 | 0.92 | 1.46 | 1.00 |
| 32 | 5.25 | O 76% | 0.97 | 0.90 | 1.11 | 1.00 |
| 33 | 5.31 | O 70% | 0.66 | 0.29 | 1.32 | 0.76 |
| 34 | 5.44 | O 80% | 0.36 | 0.57 | 0.72 | 0.55 |
| 35 | 5.66 | O 77% | 0.65 | 1.62 | 1.14 | 1.14 |
| 36 | 5.78 | O 75% | 1.30 | 1.46 | 1.37 | 1.38 |
| 37 | 5.90 | O 78% | 0.48 | 0.57 | 0.73 | 0.59 |
| 38 | 6.10 | O 77% | 0.57 | 0.68 | 0.87 | 0.71 |
| 39 | 6.19 | O 73% | 0.75 | 0.09 | 1.32 | 0.72 |
| 40 | 6.35 | O 68% | 0.50 | 0.68 | 0.63 | 0.60 |
| 41 | 6.61 | O 76% | 0.04 | 0.26 | 0.56 | 0.28 |
| 42 | 6.79 | O 71% | 0.45 | 0.27 | 0.67 | 0.46 |
| 43 | 6.98 | O 81% | 0.90 | 0.47 | 0.42 | 0.60 |
| 44 | 7.09 | O 73% | 0.44 | 0.29 | 0.60 | 0.45 |
| 45 | 7.43 | O 70% | 0.37 | 0.27 | 0.82 | 0.49 |
| 46 | 7.74 | O 82% | 0.19 | 0.18 | 0.93 | 0.43 |
| 47 | 7.94 | O 79% | 0.51 | 0.27 | 0.91 | 0.56 |
| 48 | 7.97 | O 83% | 0.30 | 0.42 | 0.57 | 0.43 |
| 49 | 8.38 | O 71% | −0.04 | 0.13 | 0.66 | 0.25 |
| 50 | 8.64 | O 62% | 0.37 | 0.58 | 0.60 | 0.52 |
| 51 | 8.86 | O 78% | 0.56 | 0.18 | 0.11 | 0.28 |
| 52 | 8.95 | O 56% | 0.66 | 0.41 | 0.37 | 0.48 |
| 53 | 9.09 | O 56% | 0.43 | 0.25 | 0.00 | 0.23 |
| 54 | 9.33 | O 82% | 0.65 | 0.29 | 0.66 | 0.53 |
| 55 | 9.64 | O 62% | 0.22 | 0.52 | 0.85 | 0.53 |
| 56 | 9.76 | O 56% | 0.44 | 0.32 | 0.31 | 0.35 |
| 57 | 10.31 | O 68% | 0.98 | 0.11 | 0.84 | 0.64 |
| 58 | 10.47 | O 48% | 0.71 | 0.03 | 0.51 | 0.42 |
| 59 | 11.44 | O 62% | −0.04 | −0.06 | 0.24 | 0.05 |
| 60 | 12.42 | O 52% | 0.52 | 0.02 | −0.22 | 0.10 |
| 61 | 12.70 | O 84% | 0.50 | 0.00 | 0.19 | 0.23 |
| 62 | 12.80 | O 97% | 0.05 | 0.24 | 0.06 | 0.12 |
| 63 | 12.89 | O 98% | 0.30 | −0.12 | 0.13 | 0.10 |
| 64 | 13.11 | O 93% | 0.34 | 0.02 | 0.35 | 0.24 |
| 65 | 13.42 | O 89% | 0.49 | 0.18 | 0.43 | 0.37 |
| 66 | 13.82 | O 98% | 0.23 | 0.12 | −0.09 | 0.08 |
| 67 | 14.21 | O 97% | 0.36 | 0.15 | 0.38 | 0.29 |
| 68 | 14.48 | O 92% | 0.58 | 0.17 | 0.33 | 0.36 |
| 69 | 14.60 | O 89% | 0.56 | 0.14 | 0.39 | 0.36 |
| 70 | 14.66 | O 92% | 0.50 | 0.16 | 0.38 | 0.35 |
| 71 | 14.72 | O 90% | 0.40 | 0.19 | 0.36 | 0.32 |
| 72 | 14.86 | O 96% | 0.05 | 0.06 | 0.22 | 0.11 |
| 73 | 15.96 | O 89% | 0.13 | 0.06 | 0.35 | 0.18 |
| 74 | 16.10 | O 80% | 0.19 | 0.14 | 0.28 | 0.21 |
| 75 | 17.58 | O 76% | 0.23 | 0.02 | 0.15 | 0.13 |
| 76 | 17.78 | O 74% | 0.08 | 0.09 | 0.19 | 0.12 |
| 77 | 17.90 | O 76% | 0.09 | 0.19 | 0.21 | 0.16 |
| 78 | 17.98 | O 75% | 0.09 | 0.08 | 0.08 | 0.08 |
| 79 | 18.12 | O 78% | 0.13 | 0.11 | 0.17 | 0.14 |
| 80 | 18.32 | O 76% | 0.11 | 0.04 | −0.05 | 0.03 |
| 81 | 18.64 | O 74% | 0.18 | −0.06 | 0.13 | 0.08 |
| 82 | 18.78 | O 70% | 0.19 | −0.02 | 0.21 | 0.13 |
| 83 | 18.94 | O 74% | 0.21 | −0.01 | 0.26 | 0.15 |
| 84 | 19.19 | O 72% | 0.16 | 0.06 | −0.11 | 0.04 |
| 85 | 19.31 | O 71% | 0.14 | 0.11 | 0.35 | 0.20 |
| 86 | 19.44 | O 67% | −0.03 | 0.10 | 0.16 | 0.08 |
| 87 | 19.77 | O 74% | 0.06 | 0.11 | 0.05 | 0.07 |
| 88 | 20.00 | O 72% | 0.21 | 0.07 | 0.06 | 0.11 |
| 89 | 20.11 | O 73% | 0.10 | 0.14 | 0.06 | 0.10 |
| 90 | 20.21 | O 71% | 0.45 | 0.05 | 0.20 | 0.23 |
| 91 | 20.54 | O 70% | 0.26 | 0.09 | 0.16 | 0.17 |
| 92 | 20.72 | O 67% | 0.42 | 0.12 | 0.21 | 0.25 |
| 93 | 24.23 | O 82% | −0.03 | 0.07 | 0.47 | 0.17 |
| 94 | 26.72 | O 76% | 0.11 | 0.11 | 0.39 | 0.21 |
| 95 | 28.64 | O 66% | −0.03 | 0.29 | 0.48 | 0.25 |
| 96 | 29.59 | O 59% | 0.28 | 0.54 | 0.79 | 0.54 |
| 97 | 29.78 | O 75% | 0.16 | −0.05 | 0.30 | 0.14 |
| 98 | 30.13 | O 59% | 0.11 | 0.10 | 0.17 | 0.13 |
| 99 | 30.65 | O 76% | 0.11 | 0.05 | 0.12 | 0.09 |
| 100 | 30.83 | O 83% | 0.09 | −0.04 | 0.12 | 0.06 |
| 101 | 31.43 | O 84% | 0.21 | 0.03 | 0.15 | 0.13 |
| 102 | 31.50 | O 93% | 0.09 | 0.09 | 0.13 | 0.10 |
| 103 | 31.76 | O 93% | 0.07 | 0.05 | 0.28 | 0.13 |
| 104 | 31.95 | O 85% | 0.07 | 0.06 | 0.18 | 0.10 |
| 105 | 32.15 | O 70% | 0.08 | −0.01 | 0.36 | 0.14 |
| 106 | 32.40 | O 67% | 0.23 | 0.06 | 0.51 | 0.27 |
| 107 | 32.80 | O 84% | 0.10 | 0.07 | 0.24 | 0.13 |
| 108 | 33.29 | O 66% | 0.09 | 0.05 | 0.09 | 0.08 |
| 109 | 33.47 | O 58% | −0.05 | 0.07 | 0.32 | 0.11 |
| 110 | 34.29 | O 62% | 0.11 | 0.13 | 0.16 | 0.13 |
| 111 | 34.82 | O 66% | 0.05 | 0.28 | 0.19 | 0.17 |
| 112 | 34.99 | O 66% | −0.03 | 0.28 | 0.25 | 0.16 |
| 113 | 35.51 | O 62% | 0.16 | 0.14 | 0.16 | 0.15 |
| 114 | 35.82 | O 59% | 0.10 | −0.01 | 0.12 | 0.07 |
| 115 | 36.76 | O 64% | 0.14 | 0.04 | 0.17 | 0.12 |
| 116 | 38.17 | O 57% | 0.09 | −0.10 | −0.11 | −0.04 |
| 117 | 38.30 | O 57% | 0.12 | 0.15 | −0.16 | 0.04 |
| 118 | 39.77 | O 57% | 0.01 | 0.05 | 0.00 | 0.02 |
| 119 | 40.18 | O 56% | 0.01 | 0.04 | −0.21 | −0.05 |
| 120 | 40.58 | O 56% | 0.12 | −0.08 | 0.12 | 0.05 |

Over the whole mesh, with the branches numbered by frequency at each wave vector:

| Branch | Range (THz) | Mean γ | Its standard deviation | Heat capacity at 300 K (k) | Mostly |
| --- | --- | --- | --- | --- | --- |
| 1 | 0.22i to 1.41 | 3.59 | 4.87 | 0.993 | O 40% |
| 2 | 0.29 to 1.60 | 2.52 | 0.77 | 0.997 | Sn 41% |
| 3 | 0.49 to 1.76 | 2.09 | 0.72 | 0.996 | O 41% |
| 4 | 1.10 to 1.96 | 1.58 | 0.53 | 0.994 | O 41% |
| 5 | 1.27 to 2.06 | 1.29 | 0.48 | 0.994 | O 41% |
| 6 | 1.42 to 2.17 | 1.23 | 0.66 | 0.993 | O 43% |
| 7 | 1.76 to 2.22 | 1.19 | 0.44 | 0.991 | O 43% |
| 8 | 1.88 to 2.33 | 1.20 | 0.42 | 0.990 | O 41% |
| 9 | 2.05 to 2.48 | 1.16 | 0.40 | 0.989 | O 42% |
| 10 | 2.16 to 2.63 | 1.34 | 0.46 | 0.988 | O 46% |
| 11 | 2.29 to 2.77 | 1.21 | 0.46 | 0.986 | O 48% |
| 12 | 2.46 to 2.93 | 1.10 | 0.33 | 0.985 | O 50% |
| 13 | 2.60 to 3.05 | 1.25 | 0.31 | 0.983 | O 56% |
| 14 | 2.65 to 3.13 | 1.10 | 0.29 | 0.982 | O 57% |
| 15 | 2.83 to 3.31 | 0.92 | 0.28 | 0.980 | O 61% |
| 16 | 3.13 to 3.46 | 0.79 | 0.36 | 0.978 | O 61% |
| 17 | 3.20 to 3.55 | 0.89 | 0.32 | 0.976 | O 64% |
| 18 | 3.33 to 3.67 | 0.90 | 0.37 | 0.974 | O 63% |
| 19 | 3.42 to 3.80 | 0.85 | 0.26 | 0.973 | O 65% |
| 20 | 3.52 to 3.97 | 0.82 | 0.25 | 0.971 | O 69% |
| 21 | 3.79 to 4.07 | 0.81 | 0.32 | 0.968 | O 76% |
| 22 | 3.97 to 4.19 | 0.80 | 0.30 | 0.965 | O 77% |
| 23 | 4.08 to 4.27 | 0.88 | 0.30 | 0.964 | O 79% |
| 24 | 4.19 to 4.42 | 1.02 | 0.30 | 0.961 | O 79% |
| 25 | 4.28 to 4.68 | 0.85 | 0.28 | 0.958 | O 71% |
| 26 | 4.38 to 4.80 | 0.80 | 0.26 | 0.956 | O 70% |
| 27 | 4.45 to 4.90 | 0.82 | 0.26 | 0.955 | O 72% |
| 28 | 4.51 to 4.98 | 0.75 | 0.19 | 0.953 | O 72% |
| 29 | 4.72 to 5.15 | 0.75 | 0.18 | 0.950 | O 68% |
| 30 | 4.96 to 5.26 | 0.86 | 0.23 | 0.947 | O 72% |
| 31 | 5.04 to 5.29 | 0.86 | 0.23 | 0.945 | O 71% |
| 32 | 5.18 to 5.42 | 0.76 | 0.19 | 0.942 | O 74% |
| 33 | 5.31 to 5.55 | 0.82 | 0.17 | 0.939 | O 75% |
| 34 | 5.46 to 5.67 | 0.91 | 0.33 | 0.937 | O 74% |
| 35 | 5.57 to 5.80 | 0.89 | 0.28 | 0.934 | O 75% |
| 36 | 5.69 to 5.90 | 0.84 | 0.28 | 0.931 | O 76% |
| 37 | 5.82 to 6.03 | 0.85 | 0.30 | 0.929 | O 74% |
| 38 | 5.92 to 6.13 | 0.69 | 0.19 | 0.926 | O 74% |
| 39 | 6.05 to 6.31 | 0.61 | 0.23 | 0.922 | O 73% |
| 40 | 6.24 to 6.40 | 0.67 | 0.14 | 0.919 | O 74% |
| 41 | 6.46 to 6.74 | 0.47 | 0.10 | 0.912 | O 75% |
| 42 | 6.61 to 6.90 | 0.50 | 0.11 | 0.907 | O 72% |
| 43 | 6.83 to 7.16 | 0.52 | 0.15 | 0.901 | O 74% |
| 44 | 7.09 to 7.36 | 0.59 | 0.08 | 0.896 | O 74% |
| 45 | 7.39 to 7.60 | 0.55 | 0.10 | 0.888 | O 74% |
| 46 | 7.63 to 7.84 | 0.37 | 0.08 | 0.882 | O 80% |
| 47 | 7.76 to 8.00 | 0.43 | 0.09 | 0.878 | O 80% |
| 48 | 7.87 to 8.14 | 0.41 | 0.11 | 0.873 | O 79% |
| 49 | 8.05 to 8.51 | 0.37 | 0.11 | 0.867 | O 77% |
| 50 | 8.29 to 8.75 | 0.44 | 0.06 | 0.858 | O 73% |
| 51 | 8.55 to 8.93 | 0.45 | 0.08 | 0.852 | O 70% |
| 52 | 8.87 to 9.19 | 0.41 | 0.09 | 0.843 | O 67% |
| 53 | 9.01 to 9.35 | 0.45 | 0.09 | 0.839 | O 68% |
| 54 | 9.17 to 9.53 | 0.35 | 0.08 | 0.831 | O 66% |
| 55 | 9.38 to 9.82 | 0.34 | 0.09 | 0.825 | O 61% |
| 56 | 9.61 to 10.24 | 0.44 | 0.21 | 0.812 | O 65% |
| 57 | 10.22 to 10.62 | 0.54 | 0.18 | 0.800 | O 61% |
| 58 | 10.30 to 11.17 | 0.27 | 0.09 | 0.791 | O 47% |
| 59 | 11.19 to 11.88 | 0.13 | 0.03 | 0.762 | O 59% |
| 60 | 11.71 to 12.62 | 0.20 | 0.05 | 0.742 | O 50% |
| 61 | 12.57 to 12.78 | 0.10 | 0.04 | 0.718 | O 96% |
| 62 | 12.80 to 12.91 | 0.10 | 0.03 | 0.711 | O 96% |
| 63 | 12.86 to 13.02 | 0.14 | 0.04 | 0.708 | O 95% |
| 64 | 13.05 to 13.21 | 0.25 | 0.01 | 0.703 | O 94% |
| 65 | 13.44 to 13.79 | 0.26 | 0.12 | 0.681 | O 92% |
| 66 | 13.77 to 13.89 | 0.23 | 0.12 | 0.676 | O 94% |
| 67 | 14.18 to 14.22 | 0.30 | 0.01 | 0.662 | O 97% |
| 68 | 14.25 to 14.56 | 0.39 | 0.02 | 0.654 | O 91% |
| 69 | 14.44 to 14.62 | 0.29 | 0.05 | 0.649 | O 91% |
| 70 | 14.57 to 14.67 | 0.34 | 0.03 | 0.646 | O 92% |
| 71 | 14.73 to 14.94 | 0.22 | 0.08 | 0.638 | O 92% |
| 72 | 14.86 to 15.06 | 0.24 | 0.09 | 0.634 | O 88% |
| 73 | 15.93 to 16.00 | 0.14 | 0.03 | 0.597 | O 83% |
| 74 | 16.09 to 16.15 | 0.23 | 0.02 | 0.591 | O 86% |
| 75 | 17.59 to 17.70 | 0.15 | 0.01 | 0.535 | O 77% |
| 76 | 17.78 to 17.89 | 0.13 | 0.01 | 0.529 | O 75% |
| 77 | 17.88 to 17.95 | 0.14 | 0.01 | 0.526 | O 76% |
| 78 | 17.98 to 18.14 | 0.09 | 0.01 | 0.520 | O 76% |
| 79 | 18.13 to 18.24 | 0.13 | 0.01 | 0.516 | O 79% |
| 80 | 18.32 to 18.39 | 0.03 | 0.01 | 0.510 | O 77% |
| 81 | 18.63 to 18.74 | 0.08 | 0.01 | 0.498 | O 74% |
| 82 | 18.78 to 18.86 | 0.15 | 0.02 | 0.494 | O 73% |
| 83 | 18.87 to 18.95 | 0.13 | 0.02 | 0.491 | O 72% |
| 84 | 19.18 to 19.32 | 0.04 | 0.01 | 0.479 | O 71% |
| 85 | 19.32 to 19.45 | 0.18 | 0.02 | 0.474 | O 71% |
| 86 | 19.43 to 19.59 | 0.12 | 0.03 | 0.470 | O 70% |
| 87 | 19.71 to 19.82 | 0.06 | 0.01 | 0.462 | O 74% |
| 88 | 19.92 to 20.08 | 0.09 | 0.01 | 0.454 | O 72% |
| 89 | 20.05 to 20.18 | 0.13 | 0.02 | 0.449 | O 71% |
| 90 | 20.18 to 20.31 | 0.19 | 0.02 | 0.446 | O 71% |
| 91 | 20.34 to 20.57 | 0.20 | 0.01 | 0.439 | O 69% |
| 92 | 20.73 to 20.86 | 0.25 | 0.01 | 0.427 | O 67% |
| 93 | 24.24 to 24.57 | 0.16 | 0.02 | 0.321 | O 82% |
| 94 | 26.43 to 26.98 | 0.24 | 0.02 | 0.264 | O 76% |
| 95 | 28.66 to 29.20 | 0.26 | 0.01 | 0.212 | O 65% |
| 96 | 29.60 to 30.02 | 0.25 | 0.13 | 0.196 | O 75% |
| 97 | 29.80 to 30.48 | 0.24 | 0.06 | 0.189 | O 68% |
| 98 | 30.14 to 30.66 | 0.12 | 0.02 | 0.184 | O 68% |
| 99 | 30.66 to 30.87 | 0.06 | 0.02 | 0.179 | O 77% |
| 100 | 30.88 to 31.25 | 0.13 | 0.03 | 0.173 | O 80% |
| 101 | 31.38 to 31.49 | 0.13 | 0.02 | 0.168 | O 84% |
| 102 | 31.46 to 31.66 | 0.12 | 0.01 | 0.166 | O 89% |
| 103 | 31.72 to 31.92 | 0.15 | 0.03 | 0.162 | O 88% |
| 104 | 31.89 to 32.08 | 0.13 | 0.02 | 0.159 | O 80% |
| 105 | 32.12 to 32.34 | 0.11 | 0.03 | 0.155 | O 77% |
| 106 | 32.34 to 32.75 | 0.25 | 0.02 | 0.152 | O 75% |
| 107 | 32.83 to 33.19 | 0.07 | 0.02 | 0.142 | O 65% |
| 108 | 33.25 to 34.18 | 0.18 | 0.05 | 0.132 | O 64% |
| 109 | 33.49 to 34.47 | 0.15 | 0.03 | 0.129 | O 60% |
| 110 | 34.30 to 34.86 | 0.15 | 0.03 | 0.121 | O 61% |
| 111 | 34.77 to 35.03 | 0.10 | 0.03 | 0.118 | O 73% |
| 112 | 34.89 to 35.66 | 0.15 | 0.03 | 0.114 | O 62% |
| 113 | 35.03 to 36.05 | 0.11 | 0.05 | 0.110 | O 61% |
| 114 | 35.79 to 36.45 | 0.12 | 0.04 | 0.104 | O 62% |
| 115 | 36.43 to 37.70 | 0.08 | 0.03 | 0.096 | O 60% |
| 116 | 37.73 to 38.24 | −0.04 | 0.02 | 0.086 | O 57% |
| 117 | 38.07 to 39.30 | 0.06 | 0.02 | 0.081 | O 57% |
| 118 | 39.43 to 39.97 | −0.06 | 0.05 | 0.071 | O 57% |
| 119 | 40.07 to 40.38 | 0.01 | 0.04 | 0.067 | O 57% |
| 120 | 40.44 to 41.10 | 0.05 | 0.01 | 0.064 | O 57% |

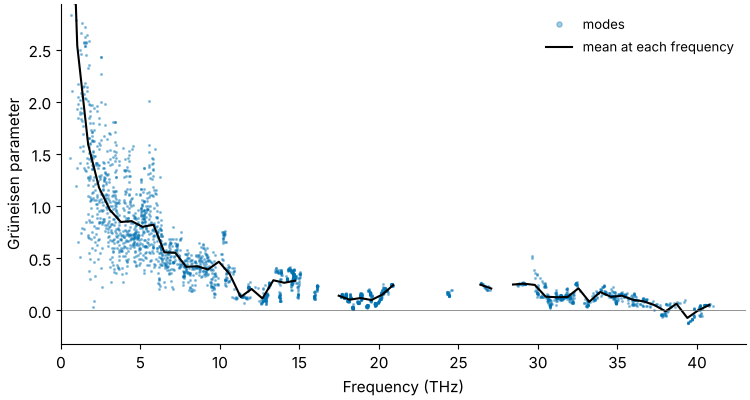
The volume Grüneisen parameters of 2,500 modes of S9 picked at random from the mesh, of which 21 lie outside the plot. A positive one softens as the crystal swells. Modes with a negative one hold 0.2% of the heat capacity at 300 K.

#### Expansion to first order

Warming at a fixed cell builds up a thermal pressure, positive in compression, whose slope with temperature is Σ c·γᵢ/V over the modes, where c is a mode's heat capacity. Letting the cell yield turns that into α = S·Σ c·γ/V. At 300 K, Cv = 1.9418 k per atom and V = 13.856 Å³ per atom, so Cv/V = 1.9349 MPa/K.

| Direction | γ, weighted by heat capacity | Thermal pressure's slope (MPa/K) | α (10⁻⁶/K) |
| --- | --- | --- | --- |
| xx | 0.687 | 1.328 | 14.29 |
| yy | 0.634 | 1.227 | 23.93 |
| zz | 0.725 | 1.403 | 11.27 |
| yz | 0.175 | 0.339 | 8.29 |
| xz | −0.128 | −0.249 | −3.19 |
| xy | 0.008 | 0.015 | −16.23 |

The first three add up to a volume coefficient of 49.5×10⁻⁶/K, and the shears are engineering strains. The tensor's principal values are 9.2, 10.6, 29.6×10⁻⁶/K. Zero-point motion alone swells the static cell by 0.85% in volume. The heat capacity at constant pressure adds T·V·α·C·α, which is 0.0203 k per atom at 300 K.

| T (K) | γ = αBV/Cv | α along a (10⁻⁶/K) | along b | along c | α volume | Volume over the static one (%) | Cp (J/(K mol of atoms)) |
| --- | --- | --- | --- | --- | --- | --- | --- |
| 30 | 1.445 | 2.91 | 7.45 | 1.60 | 11.98 | 0.860 | 1.600 |
| 40 | 1.266 | 4.25 | 9.88 | 2.79 | 16.91 | 0.874 | 2.580 |
| 50 | 1.157 | 5.46 | 11.94 | 3.95 | 21.33 | 0.893 | 3.563 |
| 75 | 0.997 | 7.83 | 15.66 | 6.38 | 29.90 | 0.958 | 5.799 |
| 100 | 0.900 | 9.48 | 17.91 | 8.10 | 35.56 | 1.040 | 7.652 |
| 125 | 0.829 | 10.68 | 19.32 | 9.32 | 39.40 | 1.134 | 9.216 |
| 150 | 0.772 | 11.59 | 20.25 | 10.21 | 42.12 | 1.237 | 10.578 |
| 200 | 0.690 | 12.87 | 21.36 | 11.43 | 45.70 | 1.457 | 12.872 |
| 250 | 0.633 | 13.72 | 21.99 | 12.23 | 47.94 | 1.691 | 14.748 |
| 300 | 0.591 | 14.30 | 22.41 | 12.80 | 49.49 | 1.935 | 16.314 |
| 350 | 0.560 | 14.73 | 22.70 | 13.23 | 50.62 | 2.185 | 17.629 |
| 400 | 0.537 | 15.04 | 22.92 | 13.56 | 51.48 | 2.441 | 18.733 |
| 450 | 0.519 | 15.28 | 23.09 | 13.82 | 52.14 | 2.700 | 19.660 |
| 500 | 0.505 | 15.47 | 23.23 | 14.03 | 52.67 | 2.962 | 20.438 |
| 600 | 0.485 | 15.73 | 23.43 | 14.34 | 53.44 | 3.493 | 21.647 |
| 700 | 0.472 | 15.91 | 23.57 | 14.54 | 53.95 | 4.030 | 22.523 |
| 800 | 0.463 | 16.03 | 23.66 | 14.69 | 54.31 | 4.571 | 23.176 |
| 900 | 0.456 | 16.12 | 23.73 | 14.79 | 54.57 | 5.116 | 23.678 |
| 1000 | 0.452 | 16.18 | 23.79 | 14.87 | 54.77 | 5.663 | 24.074 |

Under 30 K the mesh is too coarse for the few modes that count.

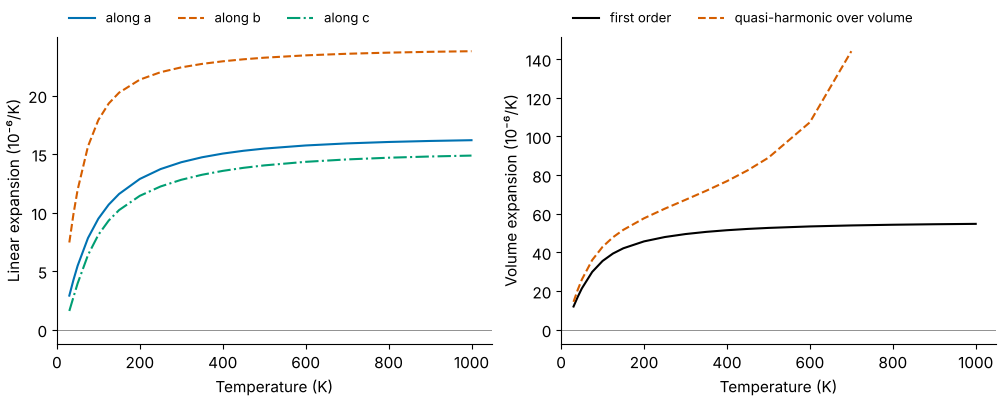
The coefficients of thermal expansion of S9, along the conventional cell's axes to first order (left) and of its volume (right). The quasi-harmonic curve ends where its least free energy leaves the volumes in the fit, or at 1,000 K.

#### The quasi-harmonic approximation over volume

At each of these volumes the cell's shape and the atoms were relaxed in the static potential, and the phonons were calculated again. Energies are in meV per atom, the static one being measured from the static minimum.

| Change (%) | Volume (Å³/atom) | Static energy | Static pressure (GPa) | Lowest mode (THz) | Mean (THz) | Phonons' free energy at 0 K | 300 K | 600 K | 900 K | In the fit |
| --- | --- | --- | --- | --- | --- | --- | --- | --- | --- | --- |
| −3.5 | 13.371 | 1.45 | 1.036 | 0.20i | 15.157 | 94.02 | 66.33 | −12.27 | −124.49 | yes |
| −2.0 | 13.579 | 0.44 | 0.537 | 0.20i | 15.104 | 93.70 | 65.64 | −13.48 | −126.26 | yes |
| −1.0 | 13.717 | 0.11 | 0.250 | 0.22i | 15.072 | 93.50 | 65.22 | −14.25 | −127.38 | yes |
| 0.0 | 13.856 | 0.00 | 0.000 | 0.23i | 15.043 | 93.32 | 64.84 | −14.92 | −128.36 | yes |
| 1.0 | 13.994 | 0.09 | −0.212 | 0.20i | 15.017 | 93.16 | 64.45 | −15.63 | −129.40 | yes |
| 2.0 | 14.133 | 0.36 | −0.386 | 0.23i | 14.994 | 93.01 | 64.10 | −16.27 | −130.34 | yes |
| 3.5 | 14.341 | 0.99 | −0.576 | 0.24i | 14.961 | 92.81 | 63.45 | −17.49 | −132.14 | yes |
| 5.0 | 14.548 | 1.79 | −0.643 | 0.23i | 14.945 | 92.71 | 63.02 | −18.33 | −133.40 | yes |
| 7.0 | 14.826 | 3.03 | −0.808 | 0.23i | 14.921 | 92.57 | 62.55 | −19.23 | −134.74 | yes |
| 9.5 | 15.172 | 5.00 | −0.965 | 0.38i | 14.898 | 92.42 | 61.81 | −20.67 | −136.88 | no |

Modes that are imaginary or under 0.1 THz are left out of the sums, and take their entropy with them. So the fit uses the longest run of volumes round the static one in which a real lowest mode keeps a third of its frequency, the share that is left out changes by under 0.05%, the cell relaxed, and the results lie on smooth curves.

The static energy is fitted by a third-order Birch–Murnaghan curve, which gives the calculated pressures within 0.07 GPa, and the phonons' free energy by a parabola, which misses it at 300 K by at most 0.080 meV per atom. Their sum F is least at the equilibrium volume. There B = V·∂²F/∂V², α = (∂s/∂V)/B with s the entropy, and Cp = Cv + T·V·B·α².

| T (K) | Volume (Å³/atom) | B (GPa) | α volume (10⁻⁶/K) | The same to first order | Cp (J/(K mol of atoms)) |
| --- | --- | --- | --- | --- | --- |
| 0 | 13.9709 | 21.5 | 0.0 | 0.0 | 0.000 |
| 50 | 13.9789 | 21.2 | 25.9 | 21.3 | 3.604 |
| 75 | 13.9898 | 20.9 | 36.0 | 29.9 | 5.842 |
| 100 | 14.0036 | 20.5 | 42.9 | 35.6 | 7.693 |
| 125 | 14.0196 | 20.1 | 47.8 | 39.4 | 9.255 |
| 150 | 14.0371 | 19.7 | 51.7 | 42.1 | 10.617 |
| 200 | 14.0756 | 18.8 | 57.7 | 45.7 | 12.911 |
| 250 | 14.1182 | 17.8 | 62.6 | 47.9 | 14.793 |
| 300 | 14.1640 | 16.9 | 67.2 | 49.5 | 16.367 |
| 350 | 14.2135 | 15.8 | 71.9 | 50.6 | 17.695 |
| 400 | 14.2662 | 14.8 | 76.9 | 51.5 | 18.815 |
| 450 | 14.3233 | 13.7 | 82.5 | 52.1 | 19.764 |
| 500 | 14.3848 | 12.6 | 89.0 | 52.7 | 20.572 |
| 600 | 14.5255 | 10.1 | 107.3 | 53.4 | 21.882 |
| 700 | 14.7052 | 7.1 | 144.1 | 54.0 | 22.988 |

By 800 K the least free energy has left the volumes in the fit, and no value is given.

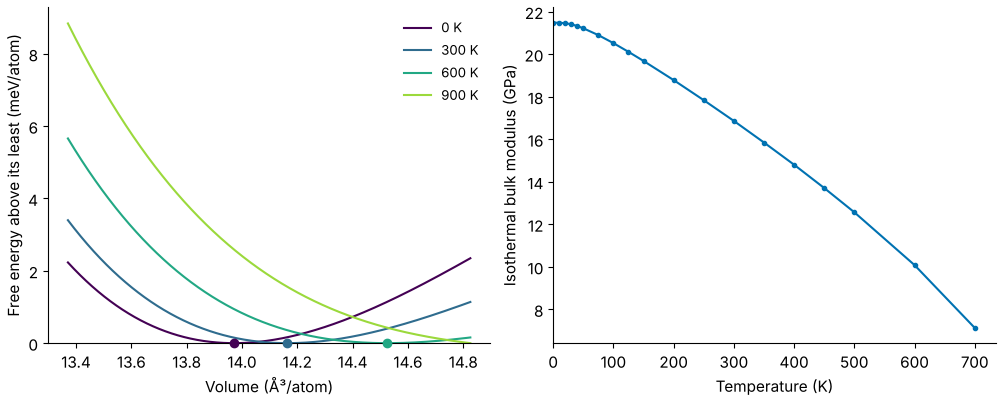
The fitted quasi-harmonic free energy of S9 against volume, each curve measured from its own lowest value, with a dot on each minimum that lies inside the range (left). The bulk modulus is the curvature at the minimum (right).

#### Error bars

The first-order calculation was repeated with a supercell of 1320 atoms, a mesh of 10×4×4 and strains of ±1.0%. Its lowest mode is 0.25i THz. At 300 K the two runs give the following.

| Run | α along a (10⁻⁶/K) | along b | along c | α volume | γ = αBV/Cv | Static B (GPa) | Cp (J/(K mol of atoms)) | Entropy (J/(K mol of atoms)) |
| --- | --- | --- | --- | --- | --- | --- | --- | --- |
| Main | 14.30 | 22.41 | 12.80 | 49.49 | 0.59 | 23.12 | 16.31 | 18.67 |
| Repeated | 15.39 | 22.08 | 11.84 | 49.27 | 0.59 | 23.19 | 16.31 | 18.68 |

The fit over volume was repeated without an outer volume.

| Fit | B (GPa) | α volume (10⁻⁶/K) |
| --- | --- | --- |
| All volumes | 16.86 | 67.22 |
| Without the largest | 15.83 | 75.67 |

| Value | Source | Arithmetic | Change |
| --- | --- | --- | --- |
| Volume expansion, first order (10⁻⁶/K) | supercell, mesh and strain | 49.27 − 49.49 | −0.22 |
| Volume expansion, first order (10⁻⁶/K) | the two theories | 67.22 − 49.49 | 17.73 |
| Volume expansion, quasi-harmonic over volume (10⁻⁶/K) | the two theories | 49.49 − 67.22 | −17.73 |
| Volume expansion, quasi-harmonic over volume (10⁻⁶/K) | the fit's range | 75.67 − 67.22 | 8.45 |
| Grüneisen parameter, αBV/Cv | supercell, mesh and strain | 0.59 − 0.59 | 0.00 |
| Grüneisen parameter, αBV/Cv | the two theories | 17.73 × 0.0119, which is BV/Cv in 10⁶ K | 0.21 |
| Cp (J/(K mol of atoms)) | supercell, mesh and strain | 16.31 − 16.31 | 0.00 |
| Cp (J/(K mol of atoms)) | the expansion's bar | 2 × 17.73/49.49 × 0.17, which is Cp − Cv | 0.12 |
| Vibrational entropy (J/(K mol of atoms)) | supercell, mesh and strain | 18.68 − 18.67 | 0.01 |
| Static bulk modulus (GPa) | supercell, mesh and strain | 23.19 − 23.12 | 0.07 |
| Bulk modulus, quasi-harmonic over volume (GPa) | the fit's range | 15.83 − 16.86 | −1.03 |

A value's bar is the root of the sum of the squares of its changes, and at least one in the last place that is printed.

### The polymorph's values

| At 300 K | Value | Error bar | The bar covers |
| --- | --- | --- | --- |
| Volume expansion, first order (10⁻⁶/K) | 49.5 | ±17.7 | supercell, mesh and strain; the two theories |
| Volume expansion, quasi-harmonic over volume (10⁻⁶/K) | 67.2 | ±19.6 | the two theories; the fit's range |
| Grüneisen parameter, αBV/Cv | 0.59 | ±0.21 | supercell, mesh and strain; the two theories |
| Cp (J/(K mol of atoms)) | 16.31 | ±0.12 | supercell, mesh and strain; the expansion's bar |
| Vibrational entropy (J/(K mol of atoms)) | 18.67 | ±0.01 | supercell, mesh and strain |
| Static bulk modulus (GPa) | 23.1 | ±0.1 | supercell, mesh and strain |
| Bulk modulus, quasi-harmonic over volume (GPa) | 16.9 | ±1.0 | the fit's range |
| Cp (J/(g K)) | 0.580 | ±0.004 | supercell, mesh and strain; the expansion's bar |
| Debye temperature of the hot limit, from the mean square frequency (K) | 1177 | not calculated | nothing |

The linear expansion of S9 at 300 K, to first order and in 10⁻⁶/K, is:

| Run | Along a | Along b | Along c | Least principal value | Middle | Greatest |
| --- | --- | --- | --- | --- | --- | --- |
| Main | 14.3 | 22.4 | 12.8 | 9.2 | 10.6 | 29.6 |
| Repeated with other settings | 15.4 | 22.1 | 11.8 | 8.8 | 10.9 | 29.6 |

As a test, six supercells were drawn from the harmonic phonons' own distribution of displacements, with zero-point motion. This is the rms force that the harmonic constants miss in them, as a share of the whole, at the first of 100, 300 and 600 K where it passes 40%. The test's supercell is smaller than the phonons', and has harmonic constants of its own. A large share need not shift an element's mean frequency much.

| T (K) | All atoms of S9 | O | S | Ti | Sn |
| --- | --- | --- | --- | --- | --- |
| 600 | 43% | 48% | 37% | 30% | 39% |

No bar covers anharmonicity beyond the quasi-harmonic level or the functional's error. With the force constants interpolated between the supercell's own wave vectors, S9 has imaginary modes down to 0.22i THz, which are left out of any sum that meets them. At q = (−1/21, −2/21, −2/21) in the conventional cell's reciprocal axes, interpolation gives 0.22i THz, and a supercell that holds that wave vector gives 0.33 THz. So that mode is an artefact of the interpolation. In S9 43% of the rms force at 600 K isn't harmonic, so its values at that temperature and above are rough. No separate long-range electric term is added to the phonons, so the splitting of longitudinal from transverse optical modes is missing at Γ and rough near it. Values above room temperature assume that the phase survives.

The route over volume fits a parabola to the phonons' free energy and entropy. On the same volumes, other polynomials give:

| T (K) | Fit | Volume expansion (10⁻⁶/K) | Bulk modulus (GPa) |
| --- | --- | --- | --- |
| 600 | Parabola, as above | 107.3 | 10.1 |
| 600 | Cubic | 75.6 | 14.1 |
| 600 | Quartic | 57.2 | 19.3 |

So these quasi-harmonic values hang on the fit's order, which no bar covers. The higher orders also follow the noise more, so they don't replace the parabola's.

## Thermal conductivity of the lattice of polymorph S9

The phonons here are calculated in the learned interatomic potential that was used for the structure search.

Phonons carry heat in two ways. Each mode travels as a particle until it is scattered, which gives κ = Σ c·v·v·τ/V from its heat capacity c, group velocity v and lifetime τ. Where branches lie closer together than their widths, heat also passes between them like a wave. That second part, the coherence, comes from the terms of the Green–Kubo formula that join two different branches at one wave vector, each weighted by a Lorentzian of their difference in frequency with the sum of their widths. It is negligible in simple crystals, but its share grows with temperature, and it can dominate in large or soft cells. Both need the modes' widths, and so the cubic part of the energy.

### Polymorph S9

The structure (40 atoms in the primitive cell) is at rest in the potential, and its harmonic constants come from a supercell of 3160 atoms.

#### How anharmonic it is

Six supercells were drawn at each temperature from the harmonic phonons' own distribution of displacements, with zero-point motion and without modes under 0.3 THz. The measure is the rms of the force that the harmonic constants miss, over the rms of the whole force. The test's supercell is smaller than the phonons', and has harmonic constants of its own. Perturbation theory is taken here to be rough where that passes 0.4.

| T (K) | All atoms | O | S | Ti | Sn |
| --- | --- | --- | --- | --- | --- |
| 100 | 0.211 | 0.216 | 0.207 | 0.198 | 0.190 |
| 300 | 0.324 | 0.344 | 0.304 | 0.239 | 0.339 |
| 600 | 0.432 | 0.484 | 0.373 | 0.304 | 0.392 |

#### Third-order force constants

Each atom of the primitive cell was moved by ±0.03 Å along each axis, together with each atom within 5.01 Å of it, in a supercell of 160 atoms. That took 57,456 supercells. From the force F on a third atom, Φ = −[F(+,+) − F(+,−) − F(−,+) + F(−,−)]/(4h²), where h is the step. The constants were kept for the 30,562 ordered sets of three atoms, the first in the primitive cell, that all lie within that range of one another. They should not depend on the order of the three, and averaging over the orders changed them by 0.20%. They should also sum to zero over any one atom, since moving the whole crystal costs nothing. The cut-off breaks that rule slightly, and restoring it changed them by 0.71%.

#### Widths

A mode decays into two others, or merges with one, at a rate given by the golden rule, and its width is that rate over 2π. The sum runs over a mesh of 96 wave vectors, of which 50 are distinct, with tetrahedra for the conservation of energy. Natural isotopes add a width that doesn't depend on temperature. Widths here are full widths in THz, and a lifetime is τ = 1/(2π × width). These are the optical modes at Γ. The rule fails for a mode that is wider than its frequency, and overstates the isotopes' width in a flat branch. No separate long-range electric term is added to the phonons, so the splitting of longitudinal from transverse optical modes is missing at Γ and rough near it.

| Mode | THz | Width at 100 K | 300 K | 600 K | From isotopes | Lifetime at 300 K (ps) |
| --- | --- | --- | --- | --- | --- | --- |
| 4 | 1.14 | 0.0190 | 0.0643 | 0.1305 | 0.0001 | 2.47 |
| 5 | 1.24 | 0.0352 | 0.1203 | 0.2440 | 0.0001 | 1.32 |
| 6 | 1.41 | 0.0274 | 0.0942 | 0.1915 | 0.0001 | 1.69 |
| 7 | 1.78 | 0.0586 | 0.2005 | 0.4068 | 0.0003 | 0.792 |
| 8 | 1.88 | 0.0247 | 0.0867 | 0.1772 | 0.0004 | 1.83 |
| 9 | 2.10 | 0.0311 | 0.1093 | 0.2233 | 0.0003 | 1.45 |
| 10 | 2.31 | 0.0218 | 0.0795 | 0.1633 | 0.0007 | 1.98 |
| 11 | 2.41 | 0.0485 | 0.1678 | 0.3416 | 0.0004 | 0.946 |
| 12 | 2.52 | 0.0356 | 0.1271 | 0.2597 | 0.0002 | 1.25 |
| 13 | 2.69 | 0.0399 | 0.1349 | 0.2738 | 0.0003 | 1.18 |
| 14 | 2.80 | 0.0349 | 0.1233 | 0.2521 | 0.0003 | 1.29 |
| 15 | 2.96 | 0.0453 | 0.1511 | 0.3066 | 0.0007 | 1.05 |
| 16 | 3.13 | 0.0509 | 0.1854 | 0.3833 | 0.0001 | 0.858 |
| 17 | 3.27 | 0.0298 | 0.1080 | 0.2221 | 0.0008 | 1.46 |
| 18 | 3.34 | 0.0925 | 0.2937 | 0.5927 | 0.0002 | 0.542 |
| 19 | 3.44 | 0.0668 | 0.2163 | 0.4383 | 0.0008 | 0.733 |
| 20 | 3.51 | 0.0389 | 0.1386 | 0.2842 | 0.0001 | 1.15 |
| 21 | 3.85 | 0.0739 | 0.2435 | 0.4948 | 0.0002 | 0.653 |
| 22 | 4.13 | 0.0847 | 0.2966 | 0.6066 | 0.0005 | 0.536 |
| 23 | 4.16 | 0.0597 | 0.2048 | 0.4185 | 0.0003 | 0.776 |
| 24 | 4.19 | 0.0893 | 0.2928 | 0.5951 | 0.0002 | 0.543 |
| 25 | 4.33 | 0.0499 | 0.1678 | 0.3426 | 0.0006 | 0.945 |
| 26 | 4.36 | 0.0591 | 0.2016 | 0.4120 | 0.0006 | 0.787 |
| 27 | 4.41 | 0.0599 | 0.1990 | 0.4054 | 0.0004 | 0.798 |
| 28 | 4.51 | 0.0834 | 0.2703 | 0.5482 | 0.0005 | 0.588 |
| 29 | 4.86 | 0.0385 | 0.1339 | 0.2768 | 0.0006 | 1.18 |
| 30 | 4.99 | 0.0448 | 0.1509 | 0.3093 | 0.0005 | 1.05 |
| 31 | 5.05 | 0.0502 | 0.1683 | 0.3463 | 0.0012 | 0.939 |
| 32 | 5.25 | 0.0806 | 0.2621 | 0.5332 | 0.0006 | 0.606 |
| 33 | 5.31 | 0.0413 | 0.1447 | 0.2984 | 0.0003 | 1.10 |
| 34 | 5.44 | 0.0678 | 0.2223 | 0.4528 | 0.0005 | 0.714 |
| 35 | 5.66 | 0.0725 | 0.2315 | 0.4713 | 0.0011 | 0.684 |
| 36 | 5.78 | 0.0877 | 0.2713 | 0.5495 | 0.0011 | 0.584 |
| 37 | 5.90 | 0.0828 | 0.2483 | 0.5018 | 0.0009 | 0.639 |
| 38 | 6.10 | 0.0699 | 0.2213 | 0.4510 | 0.0001 | 0.719 |
| 39 | 6.19 | 0.0721 | 0.2228 | 0.4519 | 0.0011 | 0.711 |
| 40 | 6.35 | 0.0664 | 0.2010 | 0.4078 | 0.0011 | 0.787 |
| 41 | 6.61 | 0.0963 | 0.2850 | 0.5755 | 0.0004 | 0.558 |
| 42 | 6.79 | 0.0945 | 0.2813 | 0.5709 | 0.0013 | 0.563 |
| 43 | 6.98 | 0.1130 | 0.3329 | 0.6724 | 0.0006 | 0.477 |
| 44 | 7.09 | 0.0994 | 0.3021 | 0.6140 | 0.0002 | 0.526 |
| 45 | 7.43 | 0.0709 | 0.2151 | 0.4394 | 0.0005 | 0.738 |
| 46 | 7.74 | 0.0660 | 0.1886 | 0.3796 | 0.0021 | 0.835 |
| 47 | 7.94 | 0.0759 | 0.2180 | 0.4409 | 0.0017 | 0.724 |
| 48 | 7.97 | 0.0975 | 0.2762 | 0.5585 | 0.0007 | 0.575 |
| 49 | 8.38 | 0.1141 | 0.3191 | 0.6427 | 0.0007 | 0.498 |
| 50 | 8.64 | 0.1150 | 0.3262 | 0.6606 | 0.0028 | 0.484 |
| 51 | 8.86 | 0.0848 | 0.2281 | 0.4575 | 0.0005 | 0.696 |
| 52 | 8.95 | 0.1005 | 0.2989 | 0.6129 | 0.0015 | 0.530 |
| 53 | 9.09 | 0.0801 | 0.2473 | 0.5177 | 0.0051 | 0.630 |
| 54 | 9.33 | 0.0814 | 0.2317 | 0.4733 | 0.0003 | 0.686 |
| 55 | 9.64 | 0.0920 | 0.2568 | 0.5313 | 0.0027 | 0.613 |
| 56 | 9.76 | 0.0944 | 0.2954 | 0.6349 | 0.0011 | 0.537 |
| 57 | 10.31 | 0.1225 | 0.3259 | 0.6681 | 0.0034 | 0.483 |
| 58 | 10.47 | 0.1251 | 0.3176 | 0.6413 | 0.0084 | 0.488 |
| 59 | 11.44 | 0.1218 | 0.2963 | 0.5882 | 0.0057 | 0.527 |
| 60 | 12.42 | 0.0799 | 0.2602 | 0.5613 | 0.0084 | 0.593 |
| 61 | 12.70 | 0.0661 | 0.1844 | 0.3764 | 0.0050 | 0.840 |
| 62 | 12.80 | 0.0635 | 0.1691 | 0.3449 | 0.0000 | 0.941 |
| 63 | 12.89 | 0.0445 | 0.1066 | 0.2101 | 0.0124 | 1.34 |
| 64 | 13.11 | 0.0613 | 0.1576 | 0.3172 | 0.0100 | 0.950 |
| 65 | 13.42 | 0.0856 | 0.2035 | 0.4033 | 0.0000 | 0.782 |
| 66 | 13.82 | 0.0677 | 0.1495 | 0.2924 | 0.0180 | 0.950 |
| 67 | 14.21 | 0.0612 | 0.1592 | 0.3202 | 0.0540 | 0.746 |
| 68 | 14.48 | 0.0704 | 0.1823 | 0.3672 | 0.0104 | 0.826 |
| 69 | 14.60 | 0.0831 | 0.1923 | 0.3806 | 0.0162 | 0.763 |
| 70 | 14.66 | 0.0881 | 0.2123 | 0.4239 | 0.0106 | 0.714 |
| 71 | 14.72 | 0.0681 | 0.1656 | 0.3344 | 0.0000 | 0.961 |
| 72 | 14.86 | 0.1074 | 0.2351 | 0.4591 | 0.0053 | 0.662 |
| 73 | 15.96 | 0.0886 | 0.1893 | 0.3659 | 0.0426 | 0.686 |
| 74 | 16.10 | 0.0448 | 0.0960 | 0.1862 | 0.0380 | 1.19 |
| 75 | 17.58 | 0.0423 | 0.1103 | 0.2228 | 0.0000 | 1.44 |
| 76 | 17.78 | 0.0441 | 0.0948 | 0.1855 | 0.0235 | 1.35 |
| 77 | 17.90 | 0.0668 | 0.1389 | 0.2662 | 0.0483 | 0.850 |
| 78 | 17.98 | 0.0554 | 0.1187 | 0.2336 | 0.0000 | 1.34 |
| 79 | 18.12 | 0.0425 | 0.0921 | 0.1780 | 0.0124 | 1.52 |
| 80 | 18.32 | 0.0319 | 0.0655 | 0.1253 | 0.0000 | 2.43 |
| 81 | 18.64 | 0.0403 | 0.0805 | 0.1531 | 0.0035 | 1.89 |
| 82 | 18.78 | 0.1061 | 0.1877 | 0.3477 | 0.0000 | 0.848 |
| 83 | 18.94 | 0.0918 | 0.1653 | 0.3101 | 0.0245 | 0.838 |
| 84 | 19.19 | 0.1211 | 0.2164 | 0.4017 | 0.0234 | 0.664 |
| 85 | 19.31 | 0.0551 | 0.1157 | 0.2325 | 0.0050 | 1.32 |
| 86 | 19.44 | 0.0707 | 0.1332 | 0.2520 | 0.0193 | 1.04 |
| 87 | 19.77 | 0.1156 | 0.1923 | 0.3533 | 0.0906 | 0.563 |
| 88 | 20.00 | 0.1990 | 0.3287 | 0.6021 | 0.0341 | 0.439 |
| 89 | 20.11 | 0.0699 | 0.1346 | 0.2580 | 0.0226 | 1.01 |
| 90 | 20.21 | 0.0749 | 0.1457 | 0.2846 | 0.0523 | 0.804 |
| 91 | 20.54 | 0.1060 | 0.1963 | 0.3687 | 0.0191 | 0.739 |
| 92 | 20.72 | 0.0942 | 0.1758 | 0.3362 | 0.0000 | 0.905 |
| 93 | 24.23 | 0.1182 | 0.1896 | 0.3457 | 0.0000 | 0.839 |
| 94 | 26.72 | 0.0281 | 0.0612 | 0.1222 | 0.0537 | 1.39 |
| 95 | 28.64 | 0.0873 | 0.1912 | 0.3728 | 0.0000 | 0.832 |
| 96 | 29.59 | 0.0872 | 0.2181 | 0.4401 | 0.0277 | 0.648 |
| 97 | 29.78 | 0.8247 | 1.1169 | 1.8378 | 0.0104 | 0.141 |
| 98 | 30.13 | 0.0733 | 0.2039 | 0.4232 | 0.0054 | 0.760 |
| 99 | 30.65 | 0.0864 | 0.2085 | 0.4175 | 0.0035 | 0.751 |
| 100 | 30.83 | 0.0608 | 0.1431 | 0.2822 | 0.0048 | 1.08 |
| 101 | 31.43 | 0.0405 | 0.1006 | 0.2035 | 0.1063 | 0.769 |
| 102 | 31.50 | 0.0450 | 0.1104 | 0.2199 | 0.0292 | 1.14 |
| 103 | 31.76 | 0.0385 | 0.0911 | 0.1784 | 0.0429 | 1.19 |
| 104 | 31.95 | 0.0506 | 0.1290 | 0.2571 | 0.0476 | 0.901 |
| 105 | 32.15 | 0.0812 | 0.1730 | 0.3318 | 0.0136 | 0.853 |
| 106 | 32.40 | 0.0625 | 0.1582 | 0.3157 | 0.0946 | 0.630 |
| 107 | 32.80 | 0.1157 | 0.2300 | 0.4292 | 0.0000 | 0.692 |
| 108 | 33.29 | 0.1369 | 0.3080 | 0.5870 | 0.0038 | 0.510 |
| 109 | 33.47 | 0.0613 | 0.1848 | 0.3751 | 0.0179 | 0.785 |
| 110 | 34.29 | 0.0940 | 0.2238 | 0.4314 | 0.0066 | 0.691 |
| 111 | 34.82 | 0.0545 | 0.1563 | 0.3137 | 0.0178 | 0.914 |
| 112 | 34.99 | 0.0623 | 0.1794 | 0.3612 | 0.0211 | 0.794 |
| 113 | 35.51 | 0.1217 | 0.2696 | 0.5094 | 0.0105 | 0.568 |
| 114 | 35.82 | 0.1596 | 0.3521 | 0.6645 | 0.0069 | 0.443 |
| 115 | 36.76 | 0.1569 | 0.2729 | 0.4795 | 0.0121 | 0.558 |
| 116 | 38.17 | 0.2078 | 0.3741 | 0.6592 | 0.0348 | 0.389 |
| 117 | 38.30 | 0.0899 | 0.1600 | 0.2823 | 0.0681 | 0.698 |
| 118 | 39.77 | 0.0200 | 0.0336 | 0.0577 | 0.1179 | 1.05 |
| 119 | 40.18 | 0.1483 | 0.2309 | 0.3858 | 0.1485 | 0.419 |
| 120 | 40.58 | 0.0671 | 0.0980 | 0.1591 | 0.1488 | 0.645 |

Over the whole mesh at 300 K, with the branches numbered by frequency and the means weighted by heat capacity:

| Branch | Mean THz | Heat capacity (kJ/(m³ K)) | Mean speed (km/s) | Mean width (THz) | Particle conductivity (mW/(m K)) |
| --- | --- | --- | --- | --- | --- |
| 1 | 1.03 | 24.6 | 1.193 | 0.0537 | 84.7 |
| 2 | 1.22 | 24.6 | 1.081 | 0.0664 | 62.4 |
| 3 | 1.41 | 24.5 | 1.033 | 0.0785 | 39.0 |
| 4 | 1.60 | 24.8 | 0.796 | 0.0892 | 14.4 |
| 5 | 1.72 | 24.8 | 0.826 | 0.0934 | 12.2 |
| 6 | 1.86 | 24.7 | 0.768 | 0.1062 | 10.1 |
| 7 | 2.00 | 24.7 | 0.585 | 0.1210 | 6.0 |
| 8 | 2.13 | 24.7 | 0.534 | 0.0969 | 5.3 |
| 9 | 2.27 | 24.6 | 0.461 | 0.1196 | 3.3 |
| 10 | 2.43 | 24.6 | 0.554 | 0.1169 | 4.9 |
| 11 | 2.54 | 24.6 | 0.491 | 0.1211 | 3.5 |
| 12 | 2.71 | 24.5 | 0.601 | 0.1274 | 5.2 |
| 13 | 2.85 | 24.5 | 0.501 | 0.1569 | 2.9 |
| 14 | 2.95 | 24.5 | 0.481 | 0.1555 | 2.9 |
| 15 | 3.08 | 24.4 | 0.519 | 0.1623 | 2.9 |
| 16 | 3.24 | 24.4 | 0.369 | 0.1614 | 1.5 |
| 17 | 3.35 | 24.3 | 0.427 | 0.1777 | 1.7 |
| 18 | 3.49 | 24.3 | 0.441 | 0.2033 | 1.9 |
| 19 | 3.60 | 24.2 | 0.462 | 0.2158 | 1.7 |
| 20 | 3.74 | 24.2 | 0.500 | 0.2331 | 1.8 |
| 21 | 3.93 | 24.1 | 0.407 | 0.2169 | 1.3 |
| 22 | 4.07 | 24.0 | 0.349 | 0.2028 | 1.0 |
| 23 | 4.18 | 24.0 | 0.252 | 0.2626 | 0.4 |
| 24 | 4.31 | 23.9 | 0.363 | 0.2319 | 1.1 |
| 25 | 4.47 | 23.9 | 0.438 | 0.1941 | 1.6 |
| 26 | 4.58 | 23.8 | 0.466 | 0.1900 | 2.4 |
| 27 | 4.68 | 23.8 | 0.456 | 0.2026 | 1.7 |
| 28 | 4.78 | 23.7 | 0.476 | 0.1854 | 1.9 |
| 29 | 4.93 | 23.7 | 0.490 | 0.1684 | 2.5 |
| 30 | 5.08 | 23.6 | 0.355 | 0.1821 | 1.1 |
| 31 | 5.17 | 23.5 | 0.307 | 0.1911 | 0.8 |
| 32 | 5.29 | 23.5 | 0.364 | 0.1787 | 1.3 |
| 33 | 5.43 | 23.4 | 0.373 | 0.1939 | 1.1 |
| 34 | 5.56 | 23.3 | 0.316 | 0.2275 | 0.7 |
| 35 | 5.68 | 23.3 | 0.384 | 0.2452 | 1.0 |
| 36 | 5.79 | 23.2 | 0.350 | 0.2668 | 0.8 |
| 37 | 5.91 | 23.1 | 0.305 | 0.2686 | 0.5 |
| 38 | 6.04 | 23.1 | 0.319 | 0.2705 | 0.6 |
| 39 | 6.20 | 23.0 | 0.432 | 0.2653 | 1.1 |
| 40 | 6.32 | 22.9 | 0.254 | 0.2397 | 0.4 |
| 41 | 6.59 | 22.7 | 0.318 | 0.2532 | 0.6 |
| 42 | 6.78 | 22.6 | 0.429 | 0.2546 | 1.1 |
| 43 | 7.02 | 22.5 | 0.441 | 0.2550 | 1.1 |
| 44 | 7.23 | 22.3 | 0.405 | 0.3026 | 0.8 |
| 45 | 7.49 | 22.1 | 0.395 | 0.2247 | 1.1 |
| 46 | 7.74 | 22.0 | 0.333 | 0.2287 | 0.7 |
| 47 | 7.87 | 21.9 | 0.382 | 0.2474 | 0.8 |
| 48 | 8.03 | 21.8 | 0.401 | 0.2607 | 0.9 |
| 49 | 8.25 | 21.6 | 0.579 | 0.2858 | 1.7 |
| 50 | 8.52 | 21.4 | 0.516 | 0.2549 | 1.4 |
| 51 | 8.74 | 21.2 | 0.551 | 0.2619 | 1.6 |
| 52 | 9.03 | 21.0 | 0.448 | 0.2540 | 1.2 |
| 53 | 9.16 | 20.9 | 0.485 | 0.2953 | 1.4 |
| 54 | 9.39 | 20.7 | 0.448 | 0.2667 | 1.2 |
| 55 | 9.58 | 20.6 | 0.530 | 0.2775 | 1.4 |
| 56 | 9.97 | 20.2 | 0.958 | 0.2575 | 7.5 |
| 57 | 10.34 | 19.9 | 0.525 | 0.3001 | 1.9 |
| 58 | 10.62 | 19.7 | 1.167 | 0.3221 | 9.8 |
| 59 | 11.43 | 19.0 | 0.654 | 0.3256 | 1.8 |
| 60 | 12.00 | 18.5 | 0.915 | 0.2360 | 8.5 |
| 61 | 12.67 | 17.9 | 0.214 | 0.1327 | 0.5 |
| 62 | 12.85 | 17.7 | 0.138 | 0.1732 | 0.2 |
| 63 | 12.94 | 17.6 | 0.242 | 0.1615 | 0.5 |
| 64 | 13.09 | 17.5 | 0.121 | 0.1769 | 0.1 |
| 65 | 13.67 | 17.0 | 0.387 | 0.1885 | 1.1 |
| 66 | 13.82 | 16.8 | 0.132 | 0.1687 | 0.1 |
| 67 | 14.20 | 16.5 | 0.052 | 0.2112 | 0.0 |
| 68 | 14.41 | 16.3 | 0.298 | 0.1931 | 0.5 |
| 69 | 14.53 | 16.2 | 0.195 | 0.1975 | 0.2 |
| 70 | 14.62 | 16.1 | 0.147 | 0.2154 | 0.1 |
| 71 | 14.85 | 15.9 | 0.199 | 0.2240 | 0.2 |
| 72 | 14.96 | 15.8 | 0.242 | 0.2404 | 0.3 |
| 73 | 15.95 | 14.9 | 0.093 | 0.1921 | 0.0 |
| 74 | 16.12 | 14.7 | 0.090 | 0.2232 | 0.0 |
| 75 | 17.66 | 13.3 | 0.135 | 0.1632 | 0.1 |
| 76 | 17.84 | 13.2 | 0.119 | 0.1502 | 0.1 |
| 77 | 17.91 | 13.1 | 0.108 | 0.1655 | 0.1 |
| 78 | 18.08 | 13.0 | 0.154 | 0.1450 | 0.2 |
| 79 | 18.20 | 12.8 | 0.140 | 0.1401 | 0.1 |
| 80 | 18.35 | 12.7 | 0.094 | 0.1566 | 0.0 |
| 81 | 18.69 | 12.4 | 0.121 | 0.1607 | 0.1 |
| 82 | 18.83 | 12.3 | 0.124 | 0.2312 | 0.1 |
| 83 | 18.91 | 12.2 | 0.120 | 0.2175 | 0.1 |
| 84 | 19.25 | 11.9 | 0.193 | 0.2518 | 0.1 |
| 85 | 19.40 | 11.8 | 0.141 | 0.2036 | 0.1 |
| 86 | 19.51 | 11.7 | 0.180 | 0.1854 | 0.1 |
| 87 | 19.76 | 11.5 | 0.163 | 0.3010 | 0.1 |
| 88 | 19.98 | 11.3 | 0.206 | 0.3200 | 0.1 |
| 89 | 20.13 | 11.2 | 0.182 | 0.1818 | 0.1 |
| 90 | 20.23 | 11.1 | 0.181 | 0.1821 | 0.1 |
| 91 | 20.44 | 10.9 | 0.216 | 0.1981 | 0.2 |
| 92 | 20.81 | 10.6 | 0.130 | 0.3110 | 0.0 |
| 93 | 24.38 | 8.0 | 0.309 | 0.4438 | 0.2 |
| 94 | 26.61 | 6.6 | 0.504 | 0.1699 | 0.9 |
| 95 | 29.01 | 5.3 | 0.510 | 0.2632 | 0.6 |
| 96 | 29.85 | 4.9 | 0.384 | 0.4164 | 0.1 |
| 97 | 30.21 | 4.7 | 0.653 | 0.2890 | 0.6 |
| 98 | 30.49 | 4.6 | 0.576 | 0.2595 | 0.6 |
| 99 | 30.76 | 4.5 | 0.285 | 0.2317 | 0.1 |
| 100 | 31.14 | 4.3 | 0.382 | 0.1754 | 0.3 |
| 101 | 31.42 | 4.2 | 0.189 | 0.1978 | 0.0 |
| 102 | 31.56 | 4.1 | 0.305 | 0.1595 | 0.2 |
| 103 | 31.79 | 4.0 | 0.257 | 0.1489 | 0.1 |
| 104 | 31.98 | 4.0 | 0.288 | 0.1956 | 0.1 |
| 105 | 32.20 | 3.9 | 0.288 | 0.2196 | 0.1 |
| 106 | 32.44 | 3.8 | 0.467 | 0.2032 | 0.4 |
| 107 | 33.09 | 3.5 | 0.337 | 0.3515 | 0.1 |
| 108 | 33.79 | 3.3 | 0.885 | 0.3037 | 0.6 |
| 109 | 34.04 | 3.2 | 0.979 | 0.2744 | 0.8 |
| 110 | 34.67 | 3.0 | 0.720 | 0.2446 | 0.4 |
| 111 | 34.91 | 2.9 | 0.266 | 0.2638 | 0.1 |
| 112 | 35.22 | 2.8 | 0.978 | 0.2628 | 0.9 |
| 113 | 35.62 | 2.7 | 1.118 | 0.3271 | 0.8 |
| 114 | 36.10 | 2.6 | 0.992 | 0.3285 | 0.7 |
| 115 | 36.85 | 2.4 | 1.357 | 0.3905 | 0.9 |
| 116 | 37.92 | 2.1 | 0.534 | 0.5382 | 0.1 |
| 117 | 38.49 | 2.0 | 1.231 | 0.2363 | 1.1 |
| 118 | 39.69 | 1.8 | 0.500 | 0.2963 | 0.1 |
| 119 | 40.19 | 1.7 | 0.387 | 0.3301 | 0.1 |
| 120 | 40.61 | 1.6 | 0.632 | 0.2478 | 0.3 |

The heat capacity comes to 1.93 MJ/(m³ K), and the last column to 0.355 W/(m K). The mean mode moves at 0.43 km/s and has a width of 0.21 THz, against a mean spacing between branches of 41.10/120 = 0.34 THz. Weighted by the particle conductivity, the median speed is 1.56 km/s, the median lifetime 2.4 ps and the median mean free path 2.9 nm.

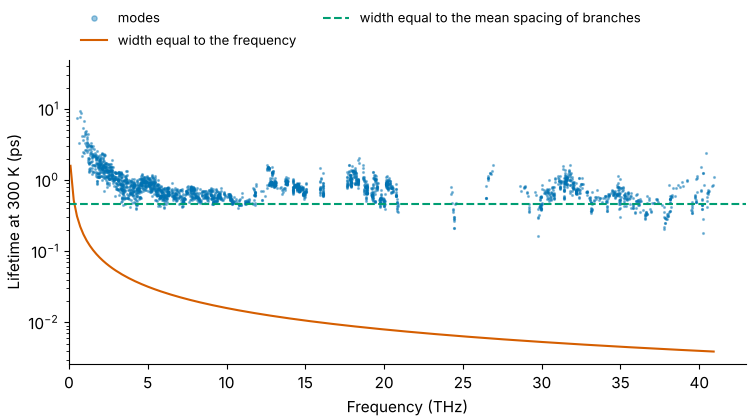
The lifetimes at 300 K of 2,500 modes of S9, picked at random from the mesh's distinct wave vectors. Modes below the dashed line overlap their neighbours, as do some above it where branches crowd. Below the solid line a mode would hardly oscillate, and none of those drawn lies there.

#### The conductivity

Conductivities are in W/(m K). x, y and z are the Cartesian axes in which the conventional cell's unit vectors are a = (1.000, −0.001, 0.000), b = (0.089, 0.996, 0.000), c = (0.148, 0.227, 0.962).

| T (K) | xx | yy | zz | yz | xz | xy | Mean as particles | Mean between branches | Mean in total | Width ÷ frequency, capped at 100%, mean by heat capacity |
| --- | --- | --- | --- | --- | --- | --- | --- | --- | --- | --- |
| 50 | 3.202 | 1.841 | 1.705 | −0.313 | −0.306 | 0.174 | 2.219 | 0.030 | 2.249 | 0.6% |
| 100 | 1.576 | 0.847 | 0.852 | −0.104 | −0.135 | 0.065 | 0.978 | 0.114 | 1.092 | 1.4% |
| 150 | 1.222 | 0.633 | 0.678 | −0.056 | −0.100 | 0.041 | 0.659 | 0.185 | 0.845 | 2.0% |
| 200 | 1.072 | 0.552 | 0.617 | −0.035 | −0.087 | 0.031 | 0.506 | 0.241 | 0.747 | 2.5% |
| 300 | 0.947 | 0.504 | 0.586 | −0.015 | −0.076 | 0.022 | 0.355 | 0.323 | 0.679 | 3.4% |
| 400 | 0.905 | 0.508 | 0.594 | −0.007 | −0.073 | 0.018 | 0.282 | 0.387 | 0.669 | 4.1% |
| 500 | 0.890 | 0.525 | 0.610 | −0.003 | −0.072 | 0.016 | 0.236 | 0.439 | 0.675 | 4.9% |
| 600 | 0.884 | 0.545 | 0.627 | −0.001 | −0.071 | 0.015 | 0.205 | 0.481 | 0.686 | 5.7% |
| 750 | 0.882 | 0.574 | 0.652 | 0.000 | −0.069 | 0.014 | 0.170 | 0.532 | 0.703 | 6.9% |
| 900 | 0.884 | 0.601 | 0.674 | 0.001 | −0.068 | 0.013 | 0.146 | 0.574 | 0.720 | 8.1% |

At 300 K the principal values are 0.501, 0.572 and 0.963, and the terms between branches give 48% of the mean. From 300 to 600 K the mean goes as T to the power 0.01, where particles with a classical heat capacity would give −1. The value at 50 K hangs on few modes, and is the least sure.

With the heat capacity C, the mean conductivity gives the diffusivity κ/C, which sets how fast a change of temperature spreads, and the effusivity √(κC), which sets how much heat a surface takes up.

| T (K) | κ (W/(m K)) | C (MJ/(m³ K)) | Diffusivity (mm²/s) | Effusivity (W √s/(m² K)) |
| --- | --- | --- | --- | --- |
| 100 | 1.09 | 0.913 | 1.20 | 1000 |
| 300 | 0.679 | 1.93 | 0.351 | 1150 |
| 600 | 0.686 | 2.55 | 0.269 | 1320 |

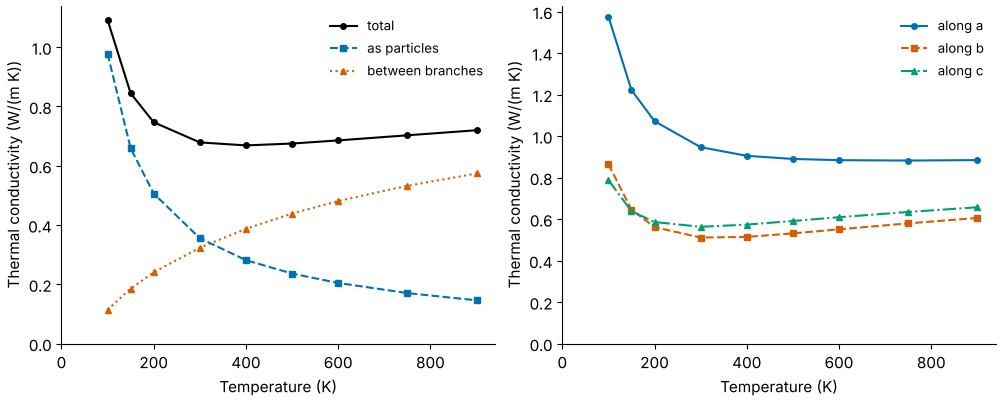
The lattice's thermal conductivity of S9, from the first run (on a mesh, with Lorentzian lines), as the mean over directions with its two parts (left), and in total along the conventional cell's axes (right).

#### Which phonons carry it

| Frequency (THz) | Particle conductivity at 300 K (mW/(m K)) |
| --- | --- |
| 0.00 to 2.06 | 229.6 |
| 2.06 to 4.11 | 41.1 |
| 4.11 to 6.17 | 19.9 |
| 6.17 to 8.22 | 8.9 |
| 8.22 to 10.28 | 16.7 |
| 10.28 to 12.33 | 18.5 |
| 12.33 to 14.39 | 6.2 |
| 14.39 to 16.44 | 1.1 |
| 16.44 to 18.50 | 0.6 |
| 18.50 to 20.55 | 1.2 |
| 20.55 to 22.61 | 0.0 |
| 22.61 to 24.66 | 0.2 |
| 24.66 to 26.72 | 0.3 |
| 26.72 to 28.77 | 0.6 |
| 28.77 to 30.83 | 2.1 |
| 30.83 to 32.88 | 1.3 |
| 32.88 to 34.94 | 2.0 |
| 34.94 to 36.99 | 2.8 |
| 36.99 to 39.05 | 1.7 |
| 39.05 to 41.10 | 0.6 |

| Mean free path up to (nm) | Share of the particle conductivity |
| --- | --- |
| 0.12 | 0.3% |
| 0.24 | 2.4% |
| 0.48 | 11.0% |
| 0.96 | 23.1% |
| 1.9 | 38.6% |
| 3.9 | 54.3% |
| 7.7 | 65.1% |
| 15 | 75.5% |

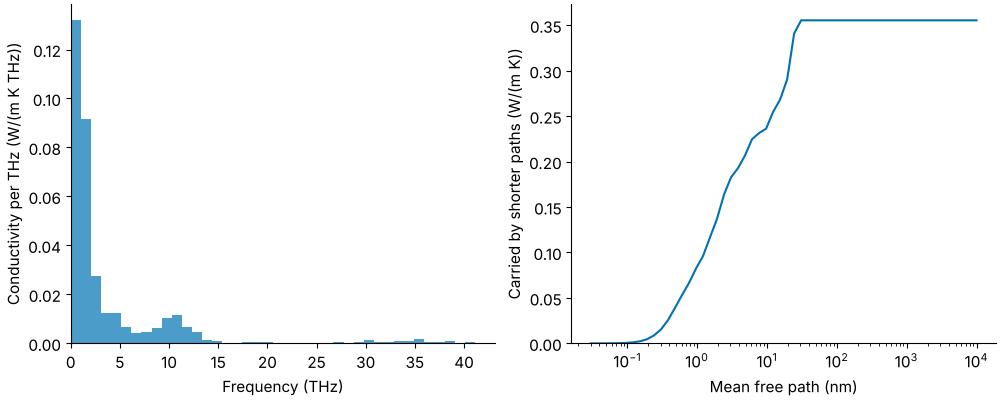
Which phonons of S9 carry the particle part of the conductivity at 300 K, by frequency (left) and accumulated over mean free path (right). Half of it comes from under 1.4 THz, and half from paths shorter than 2.9 nm.

Walls a distance L apart add a rate of about v/L to each mode. This is the mean conductivity with them, taking the terms between branches as unchanged, beside that of an isotopically pure crystal.

| T (K) | Large crystal | L = 10 nm | L = 30 nm | L = 100 nm | L = 1,000 nm | No isotopes |
| --- | --- | --- | --- | --- | --- | --- |
| 100 | 1.09 | 0.511 | 0.700 | 0.889 | 1.06 | 1.10 |
| 300 | 0.679 | 0.564 | 0.618 | 0.655 | 0.676 | 0.683 |
| 600 | 0.686 | 0.646 | 0.667 | 0.679 | 0.685 | 0.690 |

#### Convergence

At 300 K, as means over directions in W/(m K):

| Run | Wave vectors | Range of the constants (Å) | As particles | Between branches | Total |
| --- | --- | --- | --- | --- | --- |
| Main | 96 | 5.01 | 0.355 | 0.323 | 0.679 |
| Coarser mesh | 54 | 5.01 | 0.293 | 0.322 | 0.615 |
| Coarser mesh and shorter range | 54 | 4.10 | 0.293 | 0.323 | 0.616 |

The runs' differences give an error bar on the mean at 300 K. Where the finer mesh gives more, what a mesh misses is taken to go as its spacing.

| Source | Arithmetic | Change (W/(m K)) |
| --- | --- | --- |
| Mesh, carried on to an endless one | (0.679 − 0.615)/(∛(96/54) − 1) | 0.303 |
| Range of the constants | 0.616 − 0.615 | 0.001 |

The root of the sum of their squares is 0.303 W/(m K).

A finite mesh misses the longest sound waves, and relaxation times treat collisions that keep the crystal momentum as if they resisted the flow. Both tend to make the value too low, and leaving out four-phonon scattering and defects makes it too high.

### The polymorph's values

At 300 K the mean is 0.7 ± 0.3 W/(m K). That bar is the mean's alone, and covers the mesh and the range of the third-order constants, but those constants weren't tested against DFT for S9. It doesn't cover the harmonic supercell's size, four-phonon scattering, the shift of frequencies with temperature or defects, which may matter more.

At 300 K S9 conducts 0.947, 0.511 and 0.563 W/(m K) along its conventional axes a, b and c. Half of its particle part comes from mean free paths under 2.9 nm, and grains of 30 nm would bring the mean down to 0.618 W/(m K).

The formula for the coherence counts beating within one layer, chain or molecular unit as flow, even where no force joins that unit to the next. So it can overstate the conductivity across weak bonds, and with it the mean, which the bar doesn't cover. With the force constants interpolated between the supercell's own wave vectors, S9 has imaginary modes down to 0.22i THz, which are left out of any sum that meets them. At q = (−1/21, −2/21, −2/21) in the conventional cell's reciprocal axes, interpolation gives 0.22i THz, and a supercell that holds that wave vector gives 0.33 THz. So that mode is an artefact of the interpolation. In S9 43% of the rms force at 600 K isn't harmonic, so its values at that temperature and above are rough. No separate long-range electric term is added to the phonons, so the splitting of longitudinal from transverse optical modes is missing at Γ and rough near it. The values are for a perfect crystal, and assume that the phase survives at each temperature.





Further known sources of error: the Lorentzian lines, which overstate the terms between branches.

## Powder patterns and thermal motion of polymorph S9

DFT here is VASP in r²SCAN+rVV10.

The phonons here are calculated in the learned interatomic potential that was used for the structure search.

A powder pattern is how a laboratory would recognise the phase. The lines' places follow from the cell by Bragg's law, λ = 2d sin θ, and their strengths from the structure factor F = Σ f·exp(−2π² g·U·g)·exp(2πi g·r), summed over the atoms. Here g is the reciprocal vector of length 1/d, r an atom's place, U its tensor of mean square displacements, and f its scattering strength. For X-rays f starts at the atomic number and falls with sin θ/λ, and for neutrons it's a fixed length, which doesn't grow with the atomic number. Both come from standard tables for neutral, natural atoms. The wavelength is set to λ = 1.5406 Å (copper Kα₁) throughout.

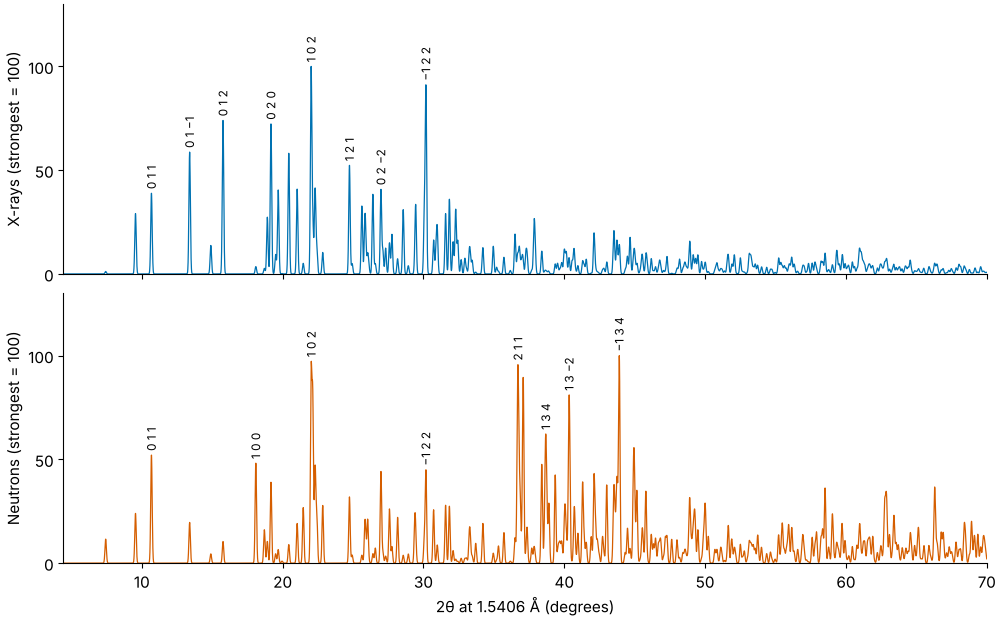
The calculated powder pattern of S9, for X-rays (top) and neutrons (bottom). Lines are given a full width of 0.12°, and some strong peaks are labelled, in the conventional cell of S9, by the reflection that adds the most at their top.

### Polymorph S9

DFT's static cell, in P1, has a = 4.930, b = 9.471 and c = 12.261 Å, with α = 76.3°, β = 81.7° and γ = 84.3°. The thermal strain comes from the learned potential's phonons in twelve strained cells. To first order it is the elastic compliance times Σ E·γ/V, where E is a mode's energy with its zero-point part, γ its Grüneisen tensor and V the volume. At 300 K that gives 0.58%, 0.79% and 0.56% along a, b and c. The cell then has a = 4.959, b = 9.546 and c = 12.330 Å, with α = 76.2°, β = 81.8° and γ = 84.6°, which is 1.9% larger in volume. The fractional coordinates are left as DFT's.

#### Thermal motion

An atom of mass m has U = Σ E·e·e*/(m·ω²), averaged over the mesh's wave vectors and summed over the branches, where E is a mode's energy with its zero-point part and e the atom's part of its eigenvector. These come from the learned potential's harmonic phonons, on a mesh of 12×6×6. A finite mesh misses a little of the longest waves' motion. At 300 K the distinct sites have the following, in Å², with B = 8π²U for the mean.

| Element and Wyckoff letter | x | y | z | Least U | Middle | Greatest | Mean U | B |
| --- | --- | --- | --- | --- | --- | --- | --- | --- |
| O a | 0.0484 | 0.2355 | 0.0570 | 0.0094 | 0.0176 | 0.0207 | 0.0159 | 1.25 |
| O a | 0.3461 | 0.6918 | 0.4206 | 0.0073 | 0.0149 | 0.0234 | 0.0152 | 1.20 |
| O a | 0.7689 | 0.9828 | 0.6630 | 0.0087 | 0.0164 | 0.0311 | 0.0187 | 1.48 |
| O a | 0.9690 | 0.7800 | 0.5833 | 0.0100 | 0.0158 | 0.0233 | 0.0164 | 1.29 |
| O a | 0.5958 | 0.8098 | 0.2443 | 0.0084 | 0.0209 | 0.0340 | 0.0211 | 1.67 |
| O a | 0.4934 | 0.1355 | 0.1064 | 0.0127 | 0.0161 | 0.0252 | 0.0180 | 1.42 |
| O a | 0.2673 | 0.6454 | 0.9679 | 0.0094 | 0.0108 | 0.0259 | 0.0154 | 1.22 |
| O a | 0.7961 | 0.2917 | 0.6124 | 0.0090 | 0.0171 | 0.0310 | 0.0190 | 1.50 |
| O a | 0.9056 | 0.1109 | 0.4440 | 0.0097 | 0.0157 | 0.0337 | 0.0197 | 1.56 |
| O a | 0.9377 | 0.0422 | 0.2670 | 0.0108 | 0.0193 | 0.0207 | 0.0169 | 1.34 |
| O a | 0.6563 | 0.5482 | 0.5740 | 0.0098 | 0.0114 | 0.0214 | 0.0142 | 1.12 |
| O a | 0.8318 | 0.7887 | 0.9667 | 0.0109 | 0.0177 | 0.0318 | 0.0202 | 1.59 |
| O a | 0.3096 | 0.6181 | 0.2481 | 0.0089 | 0.0131 | 0.0226 | 0.0149 | 1.18 |
| O a | 0.4873 | 0.8326 | 0.5965 | 0.0100 | 0.0126 | 0.0158 | 0.0128 | 1.01 |
| O a | 0.3157 | 0.3668 | 0.1489 | 0.0084 | 0.0147 | 0.0224 | 0.0151 | 1.20 |
| O a | 0.7307 | 0.5609 | 0.3382 | 0.0090 | 0.0143 | 0.0246 | 0.0159 | 1.26 |
| O a | 0.4520 | 0.3458 | 0.9545 | 0.0069 | 0.0120 | 0.0283 | 0.0158 | 1.25 |
| O a | 0.7051 | 0.7405 | 0.7683 | 0.0077 | 0.0111 | 0.0302 | 0.0163 | 1.29 |
| O a | 0.7827 | 0.4245 | 0.7588 | 0.0076 | 0.0146 | 0.0215 | 0.0146 | 1.15 |
| O a | 0.4969 | 0.1126 | 0.3598 | 0.0100 | 0.0169 | 0.0272 | 0.0181 | 1.43 |
| O a | 0.8626 | 0.5371 | 0.9440 | 0.0087 | 0.0130 | 0.0176 | 0.0131 | 1.04 |
| O a | 0.1215 | 0.4699 | 0.5934 | 0.0094 | 0.0108 | 0.0176 | 0.0126 | 1.00 |
| O a | 0.9082 | 0.5860 | 0.1223 | 0.0070 | 0.0156 | 0.0309 | 0.0178 | 1.41 |
| O a | 0.8182 | 0.2947 | 0.2745 | 0.0100 | 0.0136 | 0.0217 | 0.0151 | 1.19 |
| O a | 0.1864 | 0.3669 | 0.3904 | 0.0100 | 0.0146 | 0.0205 | 0.0150 | 1.19 |
| O a | 0.2780 | 0.5937 | 0.7414 | 0.0074 | 0.0102 | 0.0199 | 0.0125 | 0.99 |
| O a | 0.8034 | 0.1080 | 0.8761 | 0.0267 | 0.0343 | 0.0396 | 0.0335 | 2.65 |
| O a | 0.3622 | 0.9972 | 0.9096 | 0.0267 | 0.0496 | 0.0829 | 0.0531 | 4.19 |
| S a | 0.7308 | 0.8387 | 0.6540 | 0.0073 | 0.0088 | 0.0122 | 0.0094 | 0.74 |
| S a | 0.3219 | 0.2699 | 0.0705 | 0.0067 | 0.0083 | 0.0144 | 0.0098 | 0.77 |
| S a | 0.4994 | 0.6734 | 0.3108 | 0.0064 | 0.0081 | 0.0136 | 0.0094 | 0.74 |
| S a | 0.7899 | 0.1394 | 0.3356 | 0.0077 | 0.0098 | 0.0181 | 0.0119 | 0.94 |
| S a | 0.9581 | 0.6460 | 0.0010 | 0.0065 | 0.0109 | 0.0114 | 0.0096 | 0.76 |
| S a | 0.8361 | 0.4298 | 0.6349 | 0.0069 | 0.0090 | 0.0131 | 0.0097 | 0.76 |
| S a | 0.5431 | 0.1007 | 0.8375 | 0.0172 | 0.0275 | 0.0400 | 0.0282 | 2.23 |
| Ti a | 0.0571 | 0.4552 | 0.2704 | 0.0069 | 0.0098 | 0.0123 | 0.0097 | 0.76 |
| Ti a | 0.2994 | 0.6528 | 0.5939 | 0.0068 | 0.0081 | 0.0148 | 0.0099 | 0.78 |
| Sn a | 0.5321 | 0.5494 | 0.8590 | 0.0060 | 0.0075 | 0.0123 | 0.0086 | 0.68 |
| Sn a | 0.2406 | 0.1732 | 0.5155 | 0.0102 | 0.0167 | 0.0192 | 0.0154 | 1.21 |
| Sn a | 0.8989 | 0.9980 | 0.0994 | 0.0109 | 0.0172 | 0.0193 | 0.0158 | 1.25 |

| T (K) | Mean U of O | Mean U of S | Mean U of Ti | Mean U of Sn |
| --- | --- | --- | --- | --- |
| 0 | 0.0042 | 0.0022 | 0.0018 | 0.0017 |
| 100 | 0.0075 | 0.0048 | 0.0038 | 0.0047 |
| 200 | 0.0126 | 0.0086 | 0.0067 | 0.0089 |
| 300 | 0.0181 | 0.0126 | 0.0098 | 0.0133 |
| 400 | 0.0237 | 0.0166 | 0.0129 | 0.0176 |
| 600 | 0.0351 | 0.0246 | 0.0192 | 0.0263 |
| 900 | 0.0523 | 0.0368 | 0.0287 | 0.0395 |

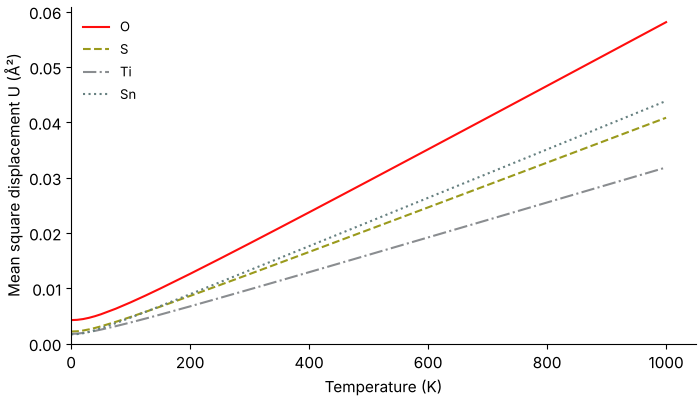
The harmonic mean square displacement along one direction in S9, averaged over directions and over each element's atoms. What remains at 0 K is zero-point motion.

#### The strongest X-ray line, worked through

For 1 0 2, d = 4.0331 Å, so 2θ = 22.02° and sin θ/λ = 0.1240 per Å. Each element's sum is over its atoms in the calculated cell of 40, and holds their phases and thermal factors.

| Element | f (electrons) | Sum, real part | Imaginary part |
| --- | --- | --- | --- |
| O | 6.89 | 1.634 | 3.445 |
| S | 13.42 | 1.689 | 2.692 |
| Ti | 18.53 | −1.793 | −0.491 |
| Sn | 44.91 | 0.665 | 2.525 |

Adding f times each sum gives |F| = 167.0 electrons. The line's strength is |F|² times the number of equivalent reflections, 2, times the Lorentz and polarisation factor (1 + cos²2θ)/(sin²θ·cos θ) = 51.9. Neutrons have the same form without the factor 1 + cos²2θ.

#### Lines

From 2θ = 3.1° to 70°, 443 distinct reflections reach 1% of the strongest for X-rays or for neutrons. These are the 150 strongest. Reflections that overlap are listed apart.

| h k l | d (Å) | 2θ (°) | Equivalents | X-ray F (electrons) | X-ray strength (strongest = 100) | Neutron F (fm) | Neutron strength (strongest = 100) |
| --- | --- | --- | --- | --- | --- | --- | --- |
| 0 0 1 | 11.8812 | 7.43 | 2 | 6.1 | 1.2 | 6.3 | 13.0 |
| 0 1 0 | 9.2516 | 9.55 | 2 | 38.8 | 29.7 | 11.7 | 27.0 |
| 0 1 1 | 8.2740 | 10.68 | 2 | 50.2 | 39.7 | 19.3 | 58.6 |
| 0 1 −1 | 6.6042 | 13.40 | 2 | 77.6 | 59.9 | 14.8 | 22.1 |
| 0 0 2 | 5.9406 | 14.90 | 2 | 41.8 | 14.0 | 7.8 | 5.0 |
| 0 1 2 | 5.6166 | 15.77 | 2 | 102.8 | 75.5 | 12.7 | 11.7 |
| 1 0 0 | 4.8983 | 18.10 | 2 | 25.9 | 3.6 | 31.2 | 54.2 |
| 1 0 1 | 4.7407 | 18.70 | 2 | 23.3 | 2.7 | 18.6 | 18.1 |
| 0 2 1 | 4.6882 | 18.91 | 2 | 75.4 | 27.9 | 15.2 | 11.8 |
| 0 2 0 | 4.6258 | 19.17 | 2 | 124.3 | 73.8 | 29.7 | 43.8 |
| 1 1 1 | 4.5061 | 19.69 | 2 | 95.5 | 41.3 | 12.5 | 7.3 |
| 1 0 −1 | 4.3425 | 20.44 | 2 | 119.0 | 59.3 | 15.1 | 10.1 |
| 1 −1 0 | 4.2208 | 21.03 | 2 | 102.8 | 41.7 | 22.8 | 21.5 |
| 0 2 2 | 4.1370 | 21.46 | 2 | 37.2 | 5.2 | 27.5 | 30.1 |
| 1 0 2 | 4.0331 | 22.02 | 2 | 167.0 | 100.0 | 51.3 | 100.0 |
| 1 1 2 | 4.0137 | 22.13 | 2 | 45.4 | 7.3 | 32.0 | 38.4 |
| 0 2 −1 | 4.0117 | 22.14 | 2 | 71.5 | 18.1 | 36.3 | 49.3 |
| 0 1 3 | 3.9854 | 22.29 | 2 | 74.1 | 19.2 | 23.9 | 21.2 |
| 1 −1 1 | 3.9807 | 22.32 | 2 | 79.9 | 22.3 | 28.3 | 29.6 |
| 0 0 3 | 3.9604 | 22.43 | 2 | 56.7 | 11.1 | 25.6 | 23.9 |
| 1 1 −1 | 3.8894 | 22.85 | 2 | 56.4 | 10.6 | 29.7 | 31.3 |
| 1 2 1 | 3.5952 | 24.74 | 2 | 137.9 | 53.4 | 34.4 | 35.9 |
| 1 2 0 | 3.4737 | 25.62 | 2 | 113.1 | 33.4 | 12.4 | 4.3 |
| 1 −1 2 | 3.4452 | 25.84 | 2 | 97.9 | 24.6 | 26.4 | 19.4 |
| −1 1 2 | 3.4364 | 25.91 | 2 | 64.2 | 10.5 | 17.6 | 8.6 |
| 0 2 3 | 3.4193 | 26.04 | 2 | 59.4 | 8.9 | 29.1 | 23.3 |
| 0 1 −3 | 3.3725 | 26.41 | 2 | 126.4 | 39.2 | 13.9 | 5.1 |
| 0 2 −2 | 3.3021 | 26.98 | 2 | 132.9 | 41.3 | 43.9 | 49.5 |
| 1 0 3 | 3.2856 | 27.12 | 2 | 69.0 | 11.0 | 14.8 | 5.6 |
| 1 −2 0 | 3.2625 | 27.31 | 2 | 74.7 | 12.7 | 12.3 | 3.8 |
| 1 1 −2 | 3.2311 | 27.58 | 2 | 82.7 | 15.3 | 34.5 | 29.4 |
| −1 2 1 | 3.2111 | 27.76 | 2 | 94.0 | 19.5 | 19.1 | 8.9 |
| 0 3 1 | 3.1662 | 28.16 | 2 | 59.1 | 7.5 | 32.4 | 24.8 |
| 1 2 −1 | 3.1228 | 28.56 | 2 | 123.5 | 31.6 | 13.6 | 4.3 |
| 0 1 4 | 3.0375 | 29.38 | 2 | 38.7 | 2.9 | 28.5 | 17.7 |
| 1 2 3 | 3.0308 | 29.45 | 2 | 129.0 | 32.3 | 22.3 | 10.8 |
| 0 0 4 | 2.9703 | 30.06 | 2 | 125.4 | 29.2 | 24.7 | 12.8 |
| −1 2 2 | 2.9594 | 30.17 | 2 | 221.5 | 90.5 | 48.8 | 49.5 |
| 1 0 −3 | 2.9082 | 30.72 | 2 | 96.9 | 16.7 | 37.9 | 28.9 |
| 1 −1 3 | 2.8920 | 30.89 | 2 | 86.4 | 13.1 | 3.8 | 0.3 |
| −1 1 3 | 2.8842 | 30.98 | 2 | 107.3 | 20.1 | 22.2 | 9.8 |
| 0 3 −1 | 2.8317 | 31.57 | 2 | 133.2 | 29.7 | 40.5 | 31.4 |
| 0 2 4 | 2.8083 | 31.84 | 2 | 149.5 | 36.7 | 40.5 | 30.8 |
| 1 3 1 | 2.7858 | 32.10 | 2 | 98.9 | 15.8 | 19.2 | 6.8 |
| 1 1 4 | 2.7711 | 32.28 | 2 | 112.4 | 20.1 | 7.8 | 1.1 |
| 1 −2 2 | 2.7693 | 32.30 | 2 | 87.4 | 12.2 | 7.7 | 1.1 |
| 0 3 3 | 2.7580 | 32.44 | 2 | 100.8 | 16.0 | 7.3 | 1.0 |
| 1 0 4 | 2.6924 | 33.25 | 2 | 78.6 | 9.2 | 27.2 | 12.9 |
| 1 3 0 | 2.6869 | 33.32 | 2 | 72.5 | 7.8 | 26.6 | 12.2 |
| 0 1 −4 | 2.6568 | 33.71 | 2 | 24.6 | 0.9 | 25.2 | 10.7 |
| 1 2 4 | 2.6183 | 34.22 | 2 | 92.5 | 12.0 | 36.0 | 21.3 |
| 1 3 3 | 2.5647 | 34.96 | 2 | 100.7 | 13.6 | 18.5 | 5.4 |
| 0 3 −2 | 2.5122 | 35.71 | 2 | 80.0 | 8.2 | 33.0 | 16.6 |
| 2 0 1 | 2.4599 | 36.50 | 2 | 126.7 | 19.6 | 30.5 | 13.6 |
| 2 0 0 | 2.4491 | 36.66 | 2 | 74.3 | 6.7 | 51.1 | 37.8 |
| −1 3 2 | 2.4467 | 36.70 | 2 | 32.2 | 1.3 | 38.0 | 20.9 |
| 2 1 1 | 2.4452 | 36.72 | 2 | 50.6 | 3.1 | 64.6 | 60.1 |
| 0 1 5 | 2.4399 | 36.81 | 2 | 100.9 | 12.2 | 41.9 | 25.2 |
| 0 3 4 | 2.4356 | 36.87 | 2 | 10.4 | 0.1 | 42.8 | 26.2 |
| −1 1 4 | 2.4260 | 37.03 | 2 | 31.5 | 1.2 | 28.2 | 11.3 |
| 1 −3 1 | 2.4223 | 37.09 | 2 | 55.7 | 3.7 | 80.9 | 92.7 |
| 2 1 0 | 2.4052 | 37.36 | 2 | 85.6 | 8.5 | 36.4 | 18.5 |
| 0 4 1 | 2.3744 | 37.86 | 2 | 125.5 | 17.7 | 18.8 | 4.8 |
| 2 0 2 | 2.3704 | 37.93 | 2 | 96.7 | 10.5 | 15.1 | 3.1 |
| 0 2 5 | 2.3425 | 38.40 | 2 | 28.4 | 0.9 | 46.8 | 29.2 |
| 2 0 −1 | 2.3419 | 38.41 | 2 | 90.3 | 8.9 | 40.3 | 21.6 |
| 1 2 −3 | 2.3288 | 38.63 | 2 | 27.5 | 0.8 | 38.6 | 19.7 |
| 1 3 4 | 2.3258 | 38.68 | 2 | 30.1 | 1.0 | 60.9 | 48.7 |
| 1 1 5 | 2.3215 | 38.76 | 2 | 27.6 | 0.8 | 44.5 | 25.9 |
| 0 4 0 | 2.3129 | 38.91 | 2 | 10.5 | 0.1 | 48.1 | 30.0 |
| −1 2 4 | 2.2876 | 39.35 | 2 | 68.9 | 4.9 | 61.3 | 47.8 |
| −1 3 3 | 2.2689 | 39.69 | 2 | 48.1 | 2.3 | 28.1 | 9.9 |
| −2 1 1 | 2.2623 | 39.81 | 2 | 73.5 | 5.4 | 30.2 | 11.4 |
| 1 1 −4 | 2.2493 | 40.05 | 2 | 69.6 | 4.8 | 43.9 | 23.8 |
| 2 1 3 | 2.2443 | 40.15 | 2 | 99.7 | 9.8 | 32.3 | 12.8 |
| 1 −3 2 | 2.2366 | 40.29 | 2 | 24.8 | 0.6 | 35.5 | 15.4 |
| 1 3 −2 | 2.2341 | 40.34 | 2 | 87.7 | 7.5 | 68.8 | 57.7 |
| 0 4 3 | 2.2318 | 40.38 | 2 | 12.6 | 0.2 | 52.1 | 33.0 |
| 1 4 2 | 2.2137 | 40.73 | 2 | 60.7 | 3.5 | 41.3 | 20.4 |
| 0 3 −3 | 2.2014 | 40.96 | 2 | 65.8 | 4.1 | 37.0 | 16.2 |
| 0 1 −5 | 2.1843 | 41.30 | 2 | 81.2 | 6.1 | 60.6 | 42.8 |
| 0 4 −1 | 2.1788 | 41.41 | 2 | 67.0 | 4.1 | 32.4 | 12.2 |
| 2 0 −2 | 2.1712 | 41.56 | 2 | 88.8 | 7.2 | 31.1 | 11.2 |
| 2 2 3 | 2.1539 | 41.91 | 2 | 22.0 | 0.4 | 35.5 | 14.3 |
| 1 4 0 | 2.1441 | 42.11 | 2 | 149.6 | 19.9 | 63.8 | 45.9 |
| 1 4 3 | 2.1390 | 42.22 | 2 | 55.2 | 2.7 | 41.6 | 19.5 |
| 0 3 5 | 2.1327 | 42.35 | 2 | 35.1 | 1.1 | 32.7 | 11.9 |
| 1 −2 4 | 2.1152 | 42.71 | 2 | 45.8 | 1.8 | 35.5 | 13.9 |
| 2 2 −1 | 2.1021 | 42.99 | 2 | 32.5 | 0.9 | 39.6 | 17.1 |
| 2 1 −2 | 2.1008 | 43.02 | 2 | 77.6 | 5.1 | 49.7 | 26.8 |
| 2 −2 1 | 2.0788 | 43.50 | 2 | 119.7 | 11.8 | 45.8 | 22.3 |
| 1 3 5 | 2.0767 | 43.55 | 2 | 106.9 | 9.4 | 43.4 | 20.1 |
| 1 −1 5 | 2.0730 | 43.63 | 2 | 43.1 | 1.5 | 38.9 | 16.0 |
| −1 1 5 | 2.0683 | 43.73 | 2 | 129.7 | 13.7 | 60.0 | 38.0 |
| 2 −1 3 | 2.0647 | 43.81 | 2 | 59.4 | 2.9 | 35.1 | 13.0 |
| 2 1 4 | 2.0610 | 43.89 | 2 | 59.7 | 2.9 | 72.4 | 54.9 |
| −1 3 4 | 2.0601 | 43.92 | 2 | 118.1 | 11.3 | 73.9 | 57.3 |
| −1 4 2 | 2.0274 | 44.66 | 2 | 119.0 | 11.0 | 23.5 | 5.6 |
| 2 0 4 | 2.0165 | 44.91 | 2 | 79.0 | 4.8 | 57.2 | 32.9 |
| 1 2 −4 | 2.0139 | 44.98 | 2 | 104.5 | 8.4 | 61.2 | 37.6 |
| 2 2 4 | 2.0069 | 45.14 | 2 | 23.4 | 0.4 | 51.8 | 26.8 |
| 0 4 −2 | 2.0058 | 45.17 | 2 | 78.3 | 4.7 | 36.4 | 13.2 |
| 0 0 6 | 1.9802 | 45.78 | 2 | 31.3 | 0.7 | 51.2 | 25.5 |
| 1 −4 1 | 1.9644 | 46.17 | 2 | 102.3 | 7.6 | 40.2 | 15.5 |
| −2 1 3 | 1.9581 | 46.33 | 2 | 45.9 | 1.5 | 32.6 | 10.1 |
| 1 2 6 | 1.9523 | 46.48 | 2 | 70.6 | 3.5 | 37.6 | 13.4 |
| −1 4 3 | 1.9377 | 46.85 | 2 | 63.9 | 2.8 | 33.6 | 10.6 |
| 1 1 −5 | 1.9251 | 47.17 | 2 | 40.2 | 1.1 | 37.9 | 13.3 |
| 1 0 6 | 1.9206 | 47.29 | 2 | 111.5 | 8.5 | 38.8 | 13.8 |
| 2 1 −3 | 1.9080 | 47.62 | 2 | 22.4 | 0.3 | 37.7 | 12.9 |
| 0 5 2 | 1.8938 | 48.00 | 2 | 60.8 | 2.4 | 35.7 | 11.5 |
| 2 −3 0 | 1.8618 | 48.88 | 2 | 84.0 | 4.5 | 43.7 | 16.7 |
| −2 2 3 | 1.8604 | 48.92 | 2 | 139.6 | 12.4 | 48.4 | 20.4 |
| 1 4 5 | 1.8567 | 49.02 | 2 | 23.0 | 0.3 | 33.9 | 10.0 |
| 0 5 0 | 1.8503 | 49.20 | 2 | 54.7 | 1.9 | 35.2 | 10.7 |
| 1 −4 2 | 1.8481 | 49.27 | 2 | 21.3 | 0.3 | 43.2 | 16.1 |
| 2 2 5 | 1.8406 | 49.48 | 2 | 123.1 | 9.4 | 46.0 | 18.1 |
| 2 −3 1 | 1.8272 | 49.87 | 2 | 53.8 | 1.8 | 36.4 | 11.2 |
| 0 4 −3 | 1.8239 | 49.96 | 2 | 47.7 | 1.4 | 43.8 | 16.1 |
| 2 0 5 | 1.8223 | 50.01 | 2 | 84.1 | 4.3 | 39.4 | 13.0 |
| −1 4 4 | 1.8150 | 50.23 | 2 | 43.7 | 1.1 | 41.6 | 14.4 |
| 2 4 3 | 1.7685 | 51.64 | 2 | 98.7 | 5.5 | 39.3 | 12.3 |
| 0 1 7 | 1.7416 | 52.50 | 2 | 121.0 | 7.9 | 36.3 | 10.2 |
| 0 5 −2 | 1.6620 | 55.22 | 2 | 122.0 | 7.2 | 38.2 | 10.4 |
| 0 5 5 | 1.6548 | 55.48 | 2 | 83.9 | 3.4 | 49.6 | 17.4 |
| 2 0 6 | 1.6428 | 55.92 | 2 | 75.3 | 2.6 | 50.9 | 18.1 |
| 1 −2 6 | 1.6367 | 56.15 | 2 | 81.2 | 3.1 | 45.0 | 14.1 |
| 3 2 1 | 1.5989 | 57.60 | 2 | 81.7 | 2.9 | 40.5 | 11.0 |
| 0 6 2 | 1.5831 | 58.23 | 2 | 106.0 | 4.8 | 40.1 | 10.6 |
| 3 0 3 | 1.5802 | 58.35 | 2 | 89.3 | 3.4 | 44.3 | 12.9 |
| 3 1 −1 | 1.5762 | 58.51 | 2 | 102.4 | 4.4 | 57.8 | 21.8 |
| 2 5 1 | 1.5639 | 59.02 | 2 | 86.0 | 3.1 | 41.8 | 11.2 |
| 0 6 3 | 1.5627 | 59.07 | 2 | 62.3 | 1.6 | 40.9 | 10.7 |
| 3 2 4 | 1.5178 | 61.00 | 2 | 116.6 | 5.2 | 40.7 | 10.1 |
| 3 −2 0 | 1.5102 | 61.34 | 2 | 104.1 | 4.1 | 40.3 | 9.9 |
| 3 3 3 | 1.5020 | 61.71 | 2 | 98.5 | 3.6 | 42.4 | 10.8 |
| 1 1 −7 | 1.4797 | 62.74 | 2 | 95.3 | 3.3 | 69.3 | 28.2 |
| 1 3 8 | 1.4778 | 62.83 | 2 | 96.8 | 3.4 | 61.4 | 22.1 |
| 0 3 8 | 1.4765 | 62.89 | 2 | 62.0 | 1.4 | 44.9 | 11.8 |
| 1 5 −3 | 1.4762 | 62.91 | 2 | 107.9 | 4.2 | 43.6 | 11.1 |
| −1 6 1 | 1.4660 | 63.40 | 2 | 50.4 | 0.9 | 42.4 | 10.4 |
| 2 5 −1 | 1.4625 | 63.56 | 2 | 89.7 | 2.8 | 41.9 | 10.1 |
| 1 4 8 | 1.4091 | 66.28 | 2 | 82.9 | 2.2 | 57.5 | 17.9 |
| 2 1 −6 | 1.4085 | 66.31 | 2 | 80.7 | 2.1 | 57.3 | 17.8 |
| 2 5 6 | 1.4001 | 66.76 | 2 | 68.5 | 1.5 | 45.6 | 11.2 |
| 3 −3 1 | 1.3976 | 66.89 | 2 | 87.0 | 2.4 | 48.8 | 12.8 |
| 3 4 4 | 1.3810 | 67.81 | 2 | 75.9 | 1.8 | 43.9 | 10.2 |
| 3 2 −3 | 1.3706 | 68.39 | 2 | 88.8 | 2.4 | 46.1 | 11.0 |
| 2 −5 2 | 1.3616 | 68.90 | 2 | 21.2 | 0.1 | 48.7 | 12.2 |
| 0 2 9 | 1.3538 | 69.36 | 2 | 52.4 | 0.8 | 53.0 | 14.3 |

### Limits

As a test, six supercells were drawn from the harmonic phonons' own distribution of displacements, with zero-point motion. This is the rms force that the harmonic constants miss in them, as a share of the whole, at the first of 100, 300 and 600 K where it passes 40%. The test's supercell is smaller than the phonons', and has harmonic constants of its own. A large share need not shift an element's mean frequency much.

| T (K) | All atoms of S9 | O | S | Ti | Sn |
| --- | --- | --- | --- | --- | --- |
| 600 | 43% | 48% | 37% | 30% | 39% |

Texture, absorption, anomalous scattering and diffuse scattering are left out. With the force constants interpolated between the supercell's own wave vectors, S9 has imaginary modes down to 0.22i THz, which are left out of any sum that meets them. At q = (−1/21, −2/21, −2/21) in the conventional cell's reciprocal axes, interpolation gives 0.22i THz, and a supercell that holds that wave vector gives 0.33 THz. So that mode is an artefact of the interpolation. In S9 43% of the rms force at 600 K isn't harmonic, so its values at that temperature and above are rough. No separate long-range electric term is added to the phonons, so the splitting of longitudinal from transverse optical modes is missing at Γ and rough near it.



Further known sources of error: the form of the fit or interpolation.

## Local structure and the atoms' vibrations of polymorph S9

The phonons here are calculated in the learned interatomic potential that was used for the structure search.

Total scattering and X-ray absorption fine structure see distances between atoms, blurred by vibration. Neighbours tend to move together, so the blur is less than their separate motions would give. For two atoms joined by the unit vector d, the mean square relative displacement is σ² = d·U₁·d + d·U₂·d − 2⟨(d·u₁)(d·u₂)⟩, where U is an atom's own mean square displacement and the last term is summed over all the phonons with their phases.

### Polymorph S9

The phonons are the learned potential's, from a supercell of 3160 atoms and a mesh of 12×6×6 wave vectors. Distances are those of its static structure, with no thermal expansion.

#### Near contacts

Each row is a set of contacts that symmetry makes equal, in the first shell of its two elements. Two elements are listed if their shortest distance is within 1.25 times the larger of their nearest-neighbour distances. A shell ends at the widest gap in their distances that begins within 1.35 times the shortest. σ² is in Å². The last column is the share of the two atoms' separate motion at 300 K that their moving together removes.

| Pair | Length (Å) | In the primitive cell | σ² at 20 K | σ² at 100 K | σ² at 200 K | σ² at 300 K | σ² at 450 K | σ² at 600 K | Correlation |
| --- | --- | --- | --- | --- | --- | --- | --- | --- | --- |
| S–O | 1.420 | 1 | 0.0012 | 0.0012 | 0.0012 | 0.0012 | 0.0013 | 0.0013 | 94% |
| S–O | 1.421 | 1 | 0.0012 | 0.0012 | 0.0012 | 0.0012 | 0.0013 | 0.0014 | 93% |
| S–O | 1.432 | 1 | 0.0013 | 0.0013 | 0.0013 | 0.0013 | 0.0013 | 0.0014 | 93% |
| S–O | 1.436 | 1 | 0.0013 | 0.0013 | 0.0013 | 0.0013 | 0.0014 | 0.0015 | 93% |
| S–O | 1.436 | 1 | 0.0013 | 0.0013 | 0.0013 | 0.0013 | 0.0013 | 0.0014 | 98% |
| S–O | 1.437 | 1 | 0.0013 | 0.0013 | 0.0013 | 0.0013 | 0.0013 | 0.0014 | 98% |
| S–O | 1.448 | 1 | 0.0013 | 0.0013 | 0.0013 | 0.0013 | 0.0014 | 0.0015 | 92% |
| S–O | 1.453 | 1 | 0.0014 | 0.0014 | 0.0014 | 0.0014 | 0.0015 | 0.0016 | 94% |
| S–O | 1.461 | 1 | 0.0014 | 0.0014 | 0.0014 | 0.0014 | 0.0015 | 0.0017 | 93% |
| S–O | 1.462 | 1 | 0.0014 | 0.0014 | 0.0014 | 0.0014 | 0.0015 | 0.0017 | 94% |
| S–O | 1.465 | 1 | 0.0014 | 0.0014 | 0.0014 | 0.0015 | 0.0016 | 0.0017 | 93% |
| S–O | 1.466 | 1 | 0.0014 | 0.0014 | 0.0014 | 0.0015 | 0.0016 | 0.0017 | 91% |
| S–O | 1.474 | 1 | 0.0014 | 0.0015 | 0.0015 | 0.0015 | 0.0016 | 0.0018 | 94% |
| S–O | 1.475 | 1 | 0.0014 | 0.0015 | 0.0015 | 0.0015 | 0.0016 | 0.0018 | 91% |
| S–O | 1.476 | 1 | 0.0015 | 0.0015 | 0.0015 | 0.0015 | 0.0016 | 0.0018 | 89% |
| S–O | 1.477 | 1 | 0.0015 | 0.0015 | 0.0015 | 0.0015 | 0.0016 | 0.0018 | 93% |
| S–O | 1.482 | 1 | 0.0015 | 0.0015 | 0.0015 | 0.0016 | 0.0017 | 0.0019 | 94% |
| S–O | 1.483 | 1 | 0.0015 | 0.0015 | 0.0015 | 0.0015 | 0.0016 | 0.0018 | 90% |
| S–O | 1.485 | 1 | 0.0015 | 0.0015 | 0.0015 | 0.0016 | 0.0017 | 0.0019 | 92% |
| S–O | 1.490 | 1 | 0.0015 | 0.0015 | 0.0015 | 0.0016 | 0.0017 | 0.0019 | 92% |
| S–O | 1.490 | 1 | 0.0015 | 0.0015 | 0.0015 | 0.0016 | 0.0017 | 0.0019 | 90% |
| S–O | 1.491 | 1 | 0.0015 | 0.0016 | 0.0016 | 0.0016 | 0.0018 | 0.0020 | 93% |
| S–O | 1.493 | 1 | 0.0016 | 0.0016 | 0.0016 | 0.0016 | 0.0018 | 0.0020 | 91% |
| S–O | 1.511 | 1 | 0.0016 | 0.0016 | 0.0016 | 0.0017 | 0.0018 | 0.0021 | 88% |
| S–O | 1.515 | 1 | 0.0016 | 0.0016 | 0.0016 | 0.0017 | 0.0018 | 0.0020 | 91% |
| S–O | 1.516 | 1 | 0.0016 | 0.0016 | 0.0016 | 0.0017 | 0.0018 | 0.0021 | 91% |
| Ti–O | 1.677 | 1 | 0.0016 | 0.0016 | 0.0016 | 0.0016 | 0.0018 | 0.0021 | 92% |
| Ti–O | 1.733 | 1 | 0.0018 | 0.0018 | 0.0018 | 0.0019 | 0.0022 | 0.0026 | 88% |
| Ti–O | 1.931 | 1 | 0.0024 | 0.0025 | 0.0028 | 0.0032 | 0.0041 | 0.0051 | 84% |
| Ti–O | 1.945 | 1 | 0.0024 | 0.0025 | 0.0028 | 0.0033 | 0.0042 | 0.0053 | 81% |
| Ti–O | 1.990 | 1 | 0.0027 | 0.0028 | 0.0033 | 0.0040 | 0.0052 | 0.0066 | 77% |
| Ti–O | 2.003 | 1 | 0.0029 | 0.0030 | 0.0036 | 0.0045 | 0.0059 | 0.0075 | 78% |
| Ti–O | 2.015 | 1 | 0.0029 | 0.0030 | 0.0035 | 0.0043 | 0.0057 | 0.0072 | 82% |
| Ti–O | 2.016 | 1 | 0.0030 | 0.0031 | 0.0037 | 0.0045 | 0.0060 | 0.0076 | 82% |
| Ti–O | 2.022 | 1 | 0.0030 | 0.0031 | 0.0038 | 0.0046 | 0.0062 | 0.0079 | 77% |
| Ti–O | 2.062 | 1 | 0.0029 | 0.0032 | 0.0040 | 0.0051 | 0.0069 | 0.0088 | 67% |
| Ti–O | 2.090 | 1 | 0.0032 | 0.0035 | 0.0044 | 0.0057 | 0.0078 | 0.0100 | 64% |
| Ti–O | 2.137 | 1 | 0.0030 | 0.0033 | 0.0042 | 0.0054 | 0.0074 | 0.0095 | 75% |
| Sn–O | 2.002 | 1 | 0.0020 | 0.0021 | 0.0023 | 0.0027 | 0.0034 | 0.0042 | 85% |
| Sn–O | 2.012 | 1 | 0.0020 | 0.0021 | 0.0023 | 0.0027 | 0.0034 | 0.0042 | 84% |
| Sn–O | 2.017 | 1 | 0.0021 | 0.0021 | 0.0024 | 0.0028 | 0.0035 | 0.0044 | 84% |
| Sn–O | 2.024 | 1 | 0.0020 | 0.0021 | 0.0024 | 0.0029 | 0.0037 | 0.0046 | 83% |
| Sn–O | 2.055 | 1 | 0.0021 | 0.0022 | 0.0026 | 0.0032 | 0.0042 | 0.0053 | 80% |
| Sn–O | 2.071 | 1 | 0.0023 | 0.0024 | 0.0029 | 0.0035 | 0.0046 | 0.0059 | 79% |
| Sn–O | 2.148 | 1 | 0.0026 | 0.0028 | 0.0036 | 0.0046 | 0.0062 | 0.0080 | 86% |
| Sn–O | 2.150 | 1 | 0.0026 | 0.0028 | 0.0036 | 0.0046 | 0.0063 | 0.0081 | 81% |
| Sn–O | 2.197 | 1 | 0.0030 | 0.0034 | 0.0045 | 0.0059 | 0.0082 | 0.0107 | 78% |
| Sn–O | 2.258 | 1 | 0.0035 | 0.0040 | 0.0056 | 0.0074 | 0.0105 | 0.0136 | 72% |
| Sn–O | 2.260 | 1 | 0.0030 | 0.0037 | 0.0054 | 0.0073 | 0.0104 | 0.0135 | 73% |
| Sn–O | 2.352 | 1 | 0.0041 | 0.0054 | 0.0082 | 0.0115 | 0.0165 | 0.0217 | 58% |

Where a shell is narrow, a measurement sees its thermal σ² and the static variance of its lengths added together. By kind, and split at any gap of over 0.2 Å, these are:

| Pair | Contacts in the primitive cell | Mean length (Å) | Static variance (Å²) | Thermal σ² at 20 K (Å²) | At 300 K | Range of lengths (Å) | Range of σ² at 300 K |
| --- | --- | --- | --- | --- | --- | --- | --- |
| S–O | 26 | 1.469 | 0.0007 | 0.0014 | 0.0015 | 1.420 to 1.516 | 0.0012 to 0.0017 |
| Ti–O | 12 | 1.968 | 0.0169 | 0.0026 | 0.0040 | 1.677 to 2.137 | 0.0016 to 0.0057 |
| Sn–O | 12 | 2.129 | 0.0126 | 0.0026 | 0.0049 | 2.002 to 2.352 | 0.0027 to 0.0115 |

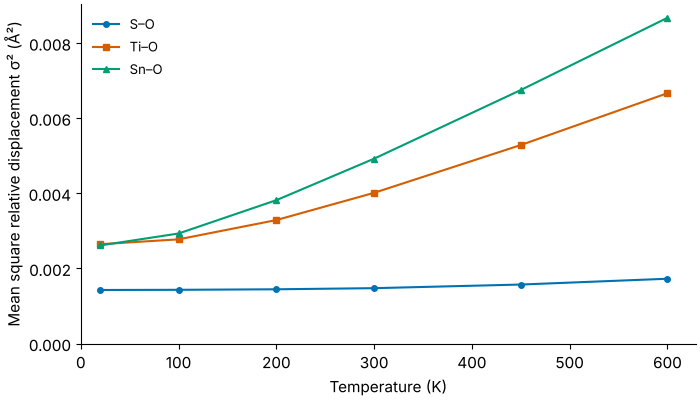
The mean σ² of each kind of near contact in S9. A stiff bond has a small value that rises slowly.

#### Pair distribution

Every pair within 13.5 Å adds a Gaussian of variance σ² at its distance. With ρᵢⱼ(r) the pairs of two elements per Å and per atom, each counted from both of its atoms, ρ the atoms per Å³ and w an element's weight, G(r) = Σ wᵢ·wⱼ·ρᵢⱼ(r)/(⟨w⟩²·r) − 4πr·ρ. Here ρ = 1/13.856. For X-rays w is taken as the atomic number, and for neutrons it is the natural element's scattering length in pymatgen's table. That length is negative for Ti, whose pairs with the other elements give negative peaks. At 300 K, in 1/Å²:

| r (Å) | X-rays | neutrons |
| --- | --- | --- |
| 1.20 | −1.09 | −1.09 |
| 1.30 | −1.18 | −1.18 |
| 1.40 | 0.78 | 0.70 |
| 1.50 | 2.86 | 2.69 |
| 1.60 | −1.28 | −1.39 |
| 1.70 | −1.09 | −1.92 |
| 1.80 | −1.52 | −1.73 |
| 1.90 | −1.00 | −2.03 |
| 2.00 | 1.48 | −1.30 |
| 2.10 | 0.50 | −1.27 |
| 2.20 | −0.59 | −1.26 |
| 2.30 | −0.84 | 0.26 |
| 2.40 | 0.01 | 5.17 |
| 2.50 | −1.35 | 0.41 |
| 2.60 | −1.59 | −0.38 |
| 2.70 | −1.33 | 0.83 |
| 2.80 | −1.31 | 1.11 |
| 2.90 | −1.39 | 0.85 |
| 3.00 | −1.44 | 0.37 |
| 3.10 | −1.04 | −0.17 |
| 3.20 | 0.56 | −0.36 |
| 3.30 | 2.20 | −0.26 |
| 3.40 | 1.84 | −0.55 |
| 3.50 | 0.90 | −1.04 |
| 3.60 | −0.11 | −1.11 |
| 3.70 | 0.19 | −1.06 |
| 3.80 | −0.11 | −0.83 |
| 3.90 | −0.28 | −0.66 |
| 4.00 | −0.18 | −0.22 |
| 4.10 | 0.03 | −0.07 |
| 4.20 | 0.20 | −0.31 |
| 4.30 | 0.31 | −0.42 |
| 4.40 | 0.25 | −0.21 |
| 4.50 | −0.07 | 0.10 |
| 4.60 | −0.36 | 0.26 |
| 4.70 | −0.51 | 0.69 |
| 4.80 | 0.13 | 1.45 |
| 4.90 | 1.36 | 2.19 |
| 5.00 | 1.74 | 2.18 |
| 5.10 | 1.21 | 1.44 |
| 5.20 | 0.33 | 0.59 |
| 5.30 | −0.46 | −0.08 |
| 5.40 | −0.98 | −0.60 |
| 5.50 | −1.17 | −0.91 |
| 5.60 | −1.27 | −1.01 |
| 5.70 | −1.38 | −0.95 |
| 5.80 | −1.18 | −0.70 |
| 5.90 | −0.66 | −0.32 |
| 6.00 | 0.05 | 0.13 |
| 6.10 | 0.77 | 0.34 |
| 6.20 | 1.23 | 0.12 |
| 6.30 | 1.16 | −0.08 |
| 6.40 | 0.70 | −0.17 |
| 6.50 | 0.74 | −0.35 |
| 6.60 | 1.04 | −0.42 |
| 6.70 | 0.57 | −0.36 |
| 6.80 | −0.13 | −0.23 |
| 6.90 | −0.25 | −0.05 |
| 7.00 | −0.12 | 0.13 |
| 7.10 | −0.16 | 0.33 |
| 7.20 | −0.36 | 0.49 |
| 7.30 | −0.61 | 0.45 |
| 7.40 | −0.72 | 0.11 |
| 7.50 | −0.57 | −0.28 |
| 7.60 | −0.29 | −0.44 |
| 7.70 | −0.20 | −0.45 |
| 7.80 | −0.34 | −0.40 |
| 7.90 | −0.41 | −0.31 |
| 8.00 | −0.28 | −0.17 |

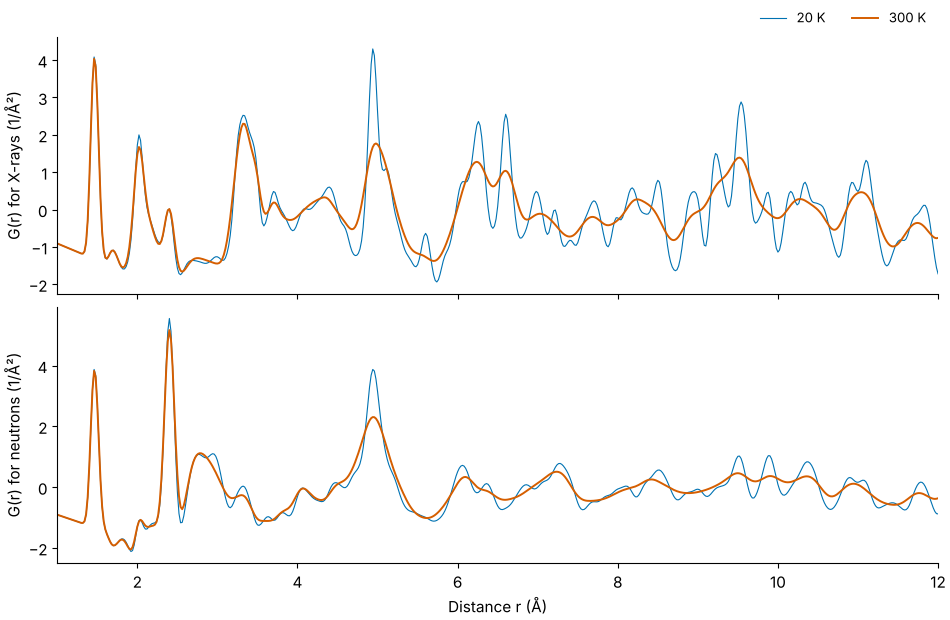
The reduced pair distribution function of S9 at 20 and 300 K, weighted for X-rays and for neutrons. The peaks' widths come from harmonic vibration alone, with no instrument's blur.

#### Kinetic energies and isotopes

An atom's kinetic energy K is half of its share of every mode's energy, and its mean force constant is its mass times its mean square angular frequency. K exceeds the classical 3kT/2 by an amount that, when hot, goes as the force constant over the mass, so among one element's sites the stiffest draws the heavy isotopes most. Modes too soft to count elsewhere are given their classical energy here. For a nominal isotope one unit heavier than the element's mean mass m, whether or not it has one, ln β = (K/kT − 3/2)/(m + 1), to first order in the mass. For the first site below at 300 K that is (62.382/25.852 − 1.5)/(16.00 + 1) = 53.71×10⁻³. Between two phases at equilibrium the difference of their 1000 ln β is the vibrational part of the fractionation, per thousand. In the heaviest elements the nucleus's size matters more.

| Element | Atoms | Nearest neighbour (Å) | K at 20 K (meV) | K at 300 K | K at 600 K | Force constant (N/m) | 1000 ln β at 300 K | At 600 K |
| --- | --- | --- | --- | --- | --- | --- | --- | --- |
| O | 1 | 1.453 | 48.764 | 62.382 | 91.768 | 394 | 53.71 | 16.17 |
| O | 1 | 1.476 | 47.786 | 61.350 | 90.971 | 369 | 51.36 | 15.26 |
| O | 1 | 1.421 | 49.474 | 63.893 | 93.177 | 443 | 57.15 | 17.77 |
| O | 1 | 1.490 | 49.180 | 62.166 | 91.378 | 378 | 53.22 | 15.73 |
| O | 1 | 1.436 | 46.631 | 62.041 | 91.862 | 402 | 52.94 | 16.28 |
| O | 1 | 1.462 | 46.702 | 61.086 | 90.950 | 370 | 50.76 | 15.24 |
| O | 1 | 1.515 | 48.475 | 61.314 | 90.719 | 358 | 51.28 | 14.98 |
| O | 1 | 1.432 | 48.851 | 63.173 | 92.570 | 422 | 55.51 | 17.08 |
| O | 1 | 1.474 | 48.258 | 61.803 | 91.268 | 377 | 52.40 | 15.60 |
| O | 1 | 1.461 | 48.533 | 62.140 | 91.563 | 387 | 53.16 | 15.94 |
| O | 1 | 1.477 | 51.105 | 63.493 | 92.252 | 404 | 56.24 | 16.72 |
| O | 1 | 1.420 | 48.960 | 63.870 | 93.220 | 445 | 57.10 | 17.82 |
| O | 1 | 1.493 | 47.919 | 61.039 | 90.604 | 355 | 50.66 | 14.85 |
| O | 1 | 1.485 | 50.137 | 62.277 | 91.373 | 377 | 53.47 | 15.72 |
| O | 1 | 1.466 | 48.656 | 62.014 | 91.438 | 383 | 52.87 | 15.79 |
| O | 1 | 1.491 | 47.983 | 61.179 | 90.720 | 359 | 50.97 | 14.98 |
| O | 1 | 1.511 | 48.264 | 61.402 | 90.844 | 362 | 51.48 | 15.12 |
| O | 1 | 1.483 | 49.501 | 62.641 | 91.767 | 391 | 54.30 | 16.17 |
| O | 1 | 1.490 | 49.232 | 62.015 | 91.269 | 375 | 52.88 | 15.60 |
| O | 1 | 1.465 | 48.839 | 62.081 | 91.449 | 383 | 53.03 | 15.81 |
| O | 1 | 1.516 | 49.460 | 61.847 | 91.017 | 366 | 52.49 | 15.32 |
| O | 1 | 1.475 | 51.238 | 63.277 | 92.107 | 400 | 55.75 | 16.56 |
| O | 1 | 1.448 | 50.004 | 63.619 | 92.699 | 423 | 56.53 | 17.23 |
| O | 1 | 1.482 | 49.592 | 62.162 | 91.332 | 377 | 53.21 | 15.67 |
| O | 1 | 1.677 | 40.987 | 55.802 | 87.361 | 265 | 38.74 | 11.16 |
| O | 1 | 1.733 | 44.808 | 57.439 | 88.123 | 283 | 42.46 | 12.02 |
| O | 1 | 1.437 | 39.706 | 59.274 | 90.498 | 369 | 46.64 | 14.73 |
| O | 1 | 1.436 | 37.926 | 59.006 | 90.408 | 368 | 46.03 | 14.62 |
| S | 1 | 1.421 | 65.279 | 75.304 | 100.209 | 1279 | 42.74 | 13.25 |
| S | 1 | 1.453 | 65.063 | 75.113 | 99.978 | 1260 | 42.51 | 13.12 |
| S | 1 | 1.436 | 64.559 | 74.636 | 99.613 | 1237 | 41.96 | 12.90 |
| S | 1 | 1.461 | 65.234 | 75.391 | 100.157 | 1269 | 42.84 | 13.22 |
| S | 1 | 1.420 | 65.268 | 75.411 | 100.366 | 1292 | 42.86 | 13.34 |
| S | 1 | 1.432 | 65.528 | 75.496 | 100.318 | 1284 | 42.96 | 13.32 |
| S | 1 | 1.436 | 37.396 | 58.782 | 90.392 | 741 | 23.41 | 7.51 |
| Ti | 1 | 1.677 | 30.753 | 48.823 | 83.105 | 440 | 7.95 | 2.20 |
| Ti | 1 | 1.733 | 32.253 | 49.395 | 83.344 | 455 | 8.40 | 2.29 |
| Sn | 1 | 2.002 | 19.070 | 43.160 | 79.870 | 445 | 1.42 | 0.37 |
| Sn | 1 | 2.148 | 10.595 | 40.208 | 78.295 | 141 | 0.46 | 0.12 |
| Sn | 1 | 2.197 | 9.273 | 39.833 | 78.102 | 104 | 0.34 | 0.09 |

### Limits

As a test, six supercells were drawn from the harmonic phonons' own distribution of displacements, with zero-point motion. This is the rms force that the harmonic constants miss in them, as a share of the whole, at the first of 100, 300 and 600 K where it passes 40%. The test's supercell is smaller than the phonons', and has harmonic constants of its own. A large share need not shift an element's mean frequency much.

| T (K) | All atoms of S9 | O | S | Ti | Sn |
| --- | --- | --- | --- | --- | --- |
| 600 | 43% | 48% | 37% | 30% | 39% |

The motion is harmonic, so the peaks are symmetric. These values have no error bar of their own. With the force constants interpolated between the supercell's own wave vectors, S9 has imaginary modes down to 0.22i THz, which are left out of any sum that meets them. At q = (−1/21, −2/21, −2/21) in the conventional cell's reciprocal axes, interpolation gives 0.22i THz, and a supercell that holds that wave vector gives 0.33 THz. So that mode is an artefact of the interpolation. In S9 43% of the rms force at 600 K isn't harmonic, so its values at that temperature and above are rough. No separate long-range electric term is added to the phonons, so the splitting of longitudinal from transverse optical modes is missing at Γ and rough near it.

## Optical properties of Ti2Sn3S7O28 in polymorph S9

It is one ordered structure, in space group P1.

#### Set-up

The cell has 40 atoms, and these vectors in Å, which fix the axes x, y and z and all fractional coordinates: a₁ = (4.9299, 0.0222, -0.0145); a₂ = (0.8979, 9.4284, -0.0195); a₃ = (1.7947, 2.7643, 11.8102). The ground state is that of r²SCAN+rVV10 in VASP, at 600 eV on a 4×2×2 mesh, with 276 valence electrons.

```
       N       E                     dE             d eps       ncg     rms          rms(c)
DAV:   1    -0.388263233113E+03   -0.38826E+03   -0.76891E+00  8160   0.426E+01    0.534E+00
DAV:   2    -0.387808166696E+03    0.45507E+00   -0.18211E+00  8112   0.206E+01    0.332E+00
DAV:   3    -0.387721350720E+03    0.86816E-01   -0.37515E-01  8240   0.847E+00    0.197E+00
DAV:   4    -0.387726070664E+03   -0.47199E-02   -0.15273E-01  8336   0.523E+00    0.696E-01
DAV:   5    -0.387725688692E+03    0.38197E-03   -0.45011E-02  8232   0.267E+00    0.407E-01
DAV:   6    -0.387726299075E+03   -0.61038E-03   -0.10951E-02  8352   0.129E+00    0.140E-01
DAV:   7    -0.387726488212E+03   -0.18914E-03   -0.35685E-03  8352   0.620E-01    0.122E-01
DAV:   8    -0.387726532180E+03   -0.43968E-04   -0.11260E-03  7968   0.374E-01    0.491E-02
DAV:   9    -0.387726529972E+03    0.22079E-05   -0.44165E-04  6696   0.231E-01    0.148E-02
DAV:  10    -0.387726543909E+03   -0.13936E-04   -0.14166E-04  5384   0.142E-01    0.552E-03
DAV:  11    -0.387726551049E+03   -0.71404E-05   -0.50769E-05  4344   0.860E-02
   1 F= -.38772655E+03 E0= -.38772655E+03  d E =-.421245E-33
```

Its density was then held while many empty bands were found on other meshes. ε₂ is the sum of the squared dipoles of all the vertical transitions at each energy, integrated by tetrahedra, and ε₁ follows from it by the Kramers–Kronig relation. This treats electrons and holes as independent, so it has no excitons, no local fields and no transitions that need a phonon. These are the optical run's main settings.

```
ENCUT = 600
NBANDS = 301
ISMEAR = -5
SIGMA = 0.03
METAGGA = R2SCAN
LUSE_VDW = True
BPARAM = 11.95
CPARAM = 0.0093
ICHARG = 11
LOPTICS = True
OMEGAMAX = 120
NEDOS = 12001
CSHIFT = 1e-06
```

#### Convergence

On the 4×2×1 mesh VASP's real part begins with the static tensor:

```
  frequency dependent      REAL DIELECTRIC FUNCTION (independent particle, no local field effects) density-density
     E(ev)        X           Y           Z          XY          YZ          ZX
    0.000000    3.332984    3.271183    3.423047   -0.007840   -0.045708    0.032645
```

On the 5×3×2 mesh VASP's real part begins with the static tensor:

```
  frequency dependent      REAL DIELECTRIC FUNCTION (independent particle, no local field effects) density-density
     E(ev)        X           Y           Z          XY          YZ          ZX
    0.000000    3.325131    3.275682    3.427321   -0.006568   -0.051656    0.030532
```

| Mesh | Distinct points | Bands | Complete to (eV) | Least direct gap (eV) | ε₁(0) along x | Along y | Along z | Mean |
| --- | --- | --- | --- | --- | --- | --- | --- | --- |
| 4×2×1 | 6 | 304 | 25.45 | 2.406 | 3.333 | 3.271 | 3.423 | 3.342 |
| 5×3×2 | 16 | 304 | 25.11 | 2.398 | 3.325 | 3.276 | 3.427 | 3.343 |

A run is complete up to its top band's lowest level, measured from the valence top. VASP rounds the number of bands up to suit its processors, so two meshes can have unlike numbers. The finer mesh is the one used from here on. As a check, the static limit was also summed directly from the dipoles at the mesh's points, as ε = 1 + (8π e²/V) Σ w r²/ΔE, where r² is the squared dipole as a mean over x, y and z, with e² = 14.400 eV Å, V = 549.19 Å³ and w each point's weight with its spins. That gives 3.331, against 3.343 from VASP. Up to 23 eV, where both runs are complete, this sum is 3.222 on the coarser mesh and 3.221 on the finer. The table shows how this sum and the oscillator strengths build up with the transitions' energy.

| Up to (eV) | ε₁(0) so far | Electrons' worth of strength |
| --- | --- | --- |
| 3 | 1.016 | 0.05 |
| 4 | 1.124 | 0.63 |
| 5 | 1.334 | 2.32 |
| 6 | 1.593 | 5.41 |
| 7 | 1.870 | 10.02 |
| 8 | 2.026 | 13.49 |
| 9 | 2.147 | 16.99 |
| 10 | 2.266 | 21.26 |
| 12 | 2.547 | 34.77 |
| 14 | 2.753 | 48.58 |
| 16 | 2.881 | 59.93 |
| 18 | 3.028 | 76.91 |
| 20 | 3.137 | 92.46 |
| 22 | 3.199 | 103.30 |
| 24 | 3.241 | 112.21 |
| 26 | 3.274 | 120.26 |
| 28 | 3.293 | 125.76 |
| 30 | 3.301 | 128.55 |
| all | 3.331 | 145.41 |

A complete set of bands would give about the cell's 276 electrons, so 131 are missing, all in transitions above 25.11 eV. One electron's strength at the energy ΔE adds (4π e² ħ²/mV)/ΔE² = 2.51 eV²/ΔE² to the static permittivity. So the permittivity here is too low, by at most 131 × 2.51/25.11² = 0.52, and by less as far as those transitions lie higher.

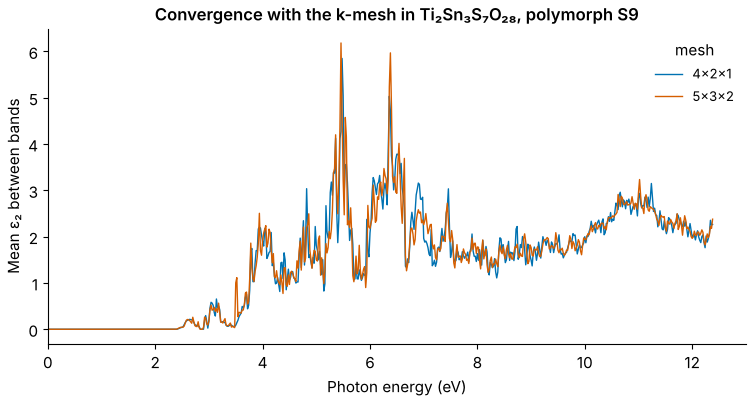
The mean ε₂ of transitions between bands on each k-mesh, as calculated, with no shift and no further smoothing.

#### The gap

The band edges were sought on the finer mesh and in a further run at the held density, at Γ and at the band edges' own points. These are VASP's levels in eV round the gap, where the edges and the least direct gap lie.

```
 k-point     1 :       0.0000    0.3333    0.5000
  band No.  band energies     occupation
    137       1.7672      2.00000
    138       1.9377      2.00000
    139       4.3357      0.00000
    140       4.8340      0.00000
 k-point     2 :       0.0000    0.3333    0.0000
  band No.  band energies     occupation
    137       1.8029      2.00000
    138       1.9113      2.00000
    139       4.3353      0.00000
    140       4.8473      0.00000
```

So r²SCAN+rVV10 has the valence top at (0, 0.333, 0.5) and the conduction bottom at (0, 0.333, 0), and its gap is 4.3353 − 1.9377 = 2.398 eV. The least direct gap is 2.398 eV, at (0, 0.333, 0.5).

A semilocal functional tends to make gaps too narrow, so the levels were calculated again in the hybrid HSE06. A gap needs fewer k-points than a spectrum does. It was run at 500 eV on a 4×2×2 mesh, with the band edges' own points added at no weight where the mesh lacks them. r²SCAN was run first with the same settings and no rVV10, to give the starting orbitals and a gap to compare with.

```
 k-point    10 :       0.0000    0.5000    0.5000
  band No.  band energies     occupation
    137       1.7886      2.00000
    138       1.9670      2.00000
    139       4.3396      0.00000
    140       4.8508      0.00000
 k-point     4 :       0.0000    0.5000    0.0000
  band No.  band energies     occupation
    137       1.8302      2.00000
    138       1.9365      2.00000
    139       4.3392      0.00000
    140       4.8627      0.00000
```

Its gap is 4.3392 − 1.9670 = 2.372 eV, and its least direct gap among these few points 2.373 eV. The hybrid then took these settings and cycles.

```
ENCUT = 500
NBANDS = 152
GGA = PE
LHFCALC = True
HFSCREEN = 0.20787
PRECFOCK = Fast
```

```
       N       E                     dE             d eps       ncg     rms          rms(c)
DAV:   1    -0.335768346664E+03   -0.33577E+03   -0.51453E+00  8112   0.244E+01    0.188E+00
DAV:   2    -0.335772650508E+03   -0.43038E-02   -0.57111E-01  8512   0.704E+00    0.143E+00
DAV:   3    -0.335770227098E+03    0.24234E-02   -0.12271E-01  8512   0.370E+00    0.115E+00
DAV:   4    -0.335774556492E+03   -0.43294E-02   -0.25011E-02  7144   0.199E+00    0.892E-01
DAV:   5    -0.335774032915E+03    0.52358E-03   -0.10145E-02  6192   0.114E+00    0.640E-01
DAV:   6    -0.335774583317E+03   -0.55040E-03   -0.39866E-03  4304   0.780E-01    0.475E-01
DAV:   7    -0.335774768046E+03   -0.18473E-03   -0.12991E-03  3144   0.564E-01
   1 F= -.33577477E+03 E0= -.33577477E+03  d E =-.267128E-50
```

These are its levels at every point that was run.

```
 k-point     1 :       0.0000    0.0000    0.0000
  band No.  band energies     occupation
    137       1.3419      2.00000
    138       1.3867      2.00000
    139       4.8985      0.00000
    140       5.3220      0.00000
 k-point     2 :       0.2500    0.0000    0.0000
  band No.  band energies     occupation
    137       1.2683      2.00000
    138       1.3671      2.00000
    139       5.0031      0.00000
    140       5.2421      0.00000
 k-point     3 :       0.5000    0.0000    0.0000
  band No.  band energies     occupation
    137       1.1655      2.00000
    138       1.3233      2.00000
    139       5.0367      0.00000
    140       5.1540      0.00000
 k-point     4 :       0.0000    0.5000    0.0000
  band No.  band energies     occupation
    137       1.3992      2.00000
    138       1.4315      2.00000
    139       4.8814      0.00000
    140       5.3455      0.00000
 k-point     5 :       0.2500    0.5000    0.0000
  band No.  band energies     occupation
    137       1.3021      2.00000
    138       1.3822      2.00000
    139       4.9856      0.00000
    140       5.2267      0.00000
 k-point     6 :       0.5000    0.5000    0.0000
  band No.  band energies     occupation
    137       1.1803      2.00000
    138       1.3180      2.00000
    139       5.0132      0.00000
    140       5.1451      0.00000
 k-point     7 :       0.0000    0.0000    0.5000
  band No.  band energies     occupation
    137       1.2903      2.00000
    138       1.4358      2.00000
    139       4.8990      0.00000
    140       5.3141      0.00000
 k-point     8 :       0.2500    0.0000    0.5000
  band No.  band energies     occupation
    137       1.2542      2.00000
    138       1.3743      2.00000
    139       5.0029      0.00000
    140       5.2355      0.00000
 k-point     9 :       0.5000    0.0000    0.5000
  band No.  band energies     occupation
    137       1.1637      2.00000
    138       1.3151      2.00000
    139       5.0359      0.00000
    140       5.1485      0.00000
 k-point    10 :       0.0000    0.5000    0.5000
  band No.  band energies     occupation
    137       1.3247      2.00000
    138       1.4980      2.00000
    139       4.8820      0.00000
    140       5.3397      0.00000
 k-point    11 :       0.2500    0.5000    0.5000
  band No.  band energies     occupation
    137       1.2716      2.00000
    138       1.4068      2.00000
    139       4.9846      0.00000
    140       5.2285      0.00000
 k-point    12 :       0.5000    0.5000    0.5000
  band No.  band energies     occupation
    137       1.1788      2.00000
    138       1.3133      2.00000
    139       5.0138      0.00000
    140       5.1450      0.00000
 k-point    13 :       0.0000    0.3333    0.5000
  band No.  band energies     occupation
    137       1.3163      2.00000
    138       1.4825      2.00000
    139       4.8863      0.00000
    140       5.3311      0.00000
 k-point    14 :       0.0000    0.3333    0.0000
  band No.  band energies     occupation
    137       1.3868      2.00000
    138       1.4187      2.00000
    139       4.8858      0.00000
    140       5.3394      0.00000
```

The valence top lies at (0, 0.5, 0.5) and the conduction bottom at (0, 0.5, 0), so the gap is 4.8814 − 1.4980 = 3.383 eV. Among these points the least direct gap is 3.384 eV, at (0, 0.5, 0.5). At the same settings the hybrid thus changes the gap by +1.011 eV. Those settings, with no rVV10, a lower cutoff and fewer points, take the gap from r²SCAN+rVV10's 2.398 to 2.372 eV, which no error bar here covers. Against the gap of the spectrum's own bands, HSE06's lies 3.3834 − 2.3976 = 0.9858 eV higher. Moving all their empty levels up by that puts their least direct gap at 2.398 + 0.986 = 3.38 eV.

For an error bar both were run again on a 3×2×1 mesh. First r²SCAN, then HSE06:

```
 k-point     5 :       0.0000    0.3333    0.5000
  band No.  band energies     occupation
    137       1.7828      2.00000
    138       1.9485      2.00000
    139       4.3429      0.00000
    140       4.8449      0.00000
 k-point     3 :       0.0000    0.5000    0.0000
  band No.  band energies     occupation
    137       1.8303      2.00000
    138       1.9363      2.00000
    139       4.3386      0.00000
    140       4.8625      0.00000
```

```
 k-point     5 :       0.0000    0.3333    0.5000
  band No.  band energies     occupation
    137       1.3167      2.00000
    138       1.4836      1.99999
    139       4.8868      0.00000
    140       5.3303      0.00000
 k-point     3 :       0.0000    0.5000    0.0000
  band No.  band energies     occupation
    137       1.3989      2.00000
    138       1.4310      2.00000
    139       4.8819      0.00000
    140       5.3453      0.00000
```

Here the gaps are 4.3386 − 1.9485 = 2.390 eV and 4.8819 − 1.4836 = 3.398 eV, so the hybrid's change is +1.008 eV. HSE06's gaps on the two meshes differ by |3.3834 − 3.3983| = 0.0149 eV.

Heavy atoms' orbitals make up part of the band edges, so r²SCAN was also run with spinors and spin–orbit coupling, self-consistently on a 3×2×1 mesh with the band edges' own points added. Without the coupling it gave edges that are already printed above. These are the edges with it, where each level holds one electron.

```
 k-point     7 :       0.0000    0.3333    0.5000
  band No.  band energies     occupation
    273       1.7809      1.00000
    274       1.7815      1.00000
    275       1.9478      1.00000
    276       1.9490      1.00000
    277       4.3419      0.00000
    278       4.3424      0.00000
    279       4.8406      0.00000
    280       4.8477      0.00000
 k-point     4 :       0.0000    0.5000    0.0000
  band No.  band energies     occupation
    273       1.8286      1.00000
    274       1.8286      1.00000
    275       1.9364      1.00000
    276       1.9364      1.00000
    277       4.3378      0.00000
    278       4.3378      0.00000
    279       4.8612      0.00000
    280       4.8612      0.00000
```

The gap goes from 4.3386 − 1.9485 = 2.390 eV to 4.3378 − 1.9490 = 2.389 eV, a change of -0.001 eV. Added to HSE06's gap, that gives 3.38 eV. The spectrum below leaves the coupling out.

#### Which transitions are allowed

A transition's oscillator strength along an axis is f = ΔE |r|² / (ħ²/2m), with r the dipole between its two states, read from VASP's file WAVEDER. It is added up over degenerate levels, for one spin. ħ²/2m is 3.810 eV Å². Here and below, physical constants are CODATA's. V1 is the highest filled band and C1 the lowest empty one. Here a transition counts as allowed if f reaches 0.05 along some axis, as forbidden if it stays under 0.001, and as weak in between. These are the lowest at the points of the further run, among those from at most the 11 highest filled bands to at most the 7 lowest empty ones, with r²SCAN+rVV10's own energies.

At (0, 0.333, 0.5):

| ΔE (eV) | From | To | r² along x, y, z (Å²) | f along x | f along y | f along z | Kind |
| --- | --- | --- | --- | --- | --- | --- | --- |
| 2.398 | V1 (O p 59% and Sn s 27%) | C1 (Ti d 90%) | 0.0017, 0.0179, 0.0018 | 0.0011 | 0.0113 | 0.0011 | weak |
| 2.569 | V2 (O p 58%, Sn s 25% and Sn p 11%) | C1 (Ti d 90%) | 0.0052, 0.0747, 0.0016 | 0.0035 | 0.0504 | 0.0011 | allowed |
| 2.896 | V1 (O p 59% and Sn s 27%) | C2 (Ti d 52%, O p 30% and S p 12%) | 0.0125, 0.0258, 0.0244 | 0.0095 | 0.0196 | 0.0185 | weak |
| 2.949 | V1 (O p 59% and Sn s 27%) | C3 (Ti d 80% and O p 14%) | 0.0040, 0.0125, 0.0122 | 0.0031 | 0.0097 | 0.0094 | weak |
| 3.010 | V1 (O p 59% and Sn s 27%) | C4 (Ti d 67% and O p 23%) | 0.0021, 0.0024, 0.0056 | 0.0016 | 0.0019 | 0.0044 | weak |
| 3.047 | V1 (O p 59% and Sn s 27%) | C5 (Ti d 70% and O p 21%) | 0.0002, 0.0076, 0.0068 | 0.0002 | 0.0060 | 0.0054 | weak |
| 3.067 | V2 (O p 58%, Sn s 25% and Sn p 11%) | C2 (Ti d 52%, O p 30% and S p 12%) | 0.0010, 0.0069, 0.0205 | 0.0008 | 0.0055 | 0.0165 | weak |
| 3.093 | V3 (O p 98%) | C1 (Ti d 90%) | 0.0032, 0.0002, 0.0001 | 0.0026 | 0.0001 | 0.0000 | weak |
| 3.120 | V2 (O p 58%, Sn s 25% and Sn p 11%) | C3 (Ti d 80% and O p 14%) | 0.0051, 0.0113, 0.0132 | 0.0042 | 0.0093 | 0.0108 | weak |
| 3.180 | V2 (O p 58%, Sn s 25% and Sn p 11%) | C4 (Ti d 67% and O p 23%) | 0.0000, 0.0004, 0.0095 | 0.0000 | 0.0004 | 0.0079 | weak |
| 3.187 | V4 (O p 98%) | C1 (Ti d 90%) | 0.0237, 0.0032, 0.0002 | 0.0198 | 0.0027 | 0.0002 | weak |
| 3.217 | V2 (O p 58%, Sn s 25% and Sn p 11%) | C5 (Ti d 70% and O p 21%) | 0.0011, 0.0003, 0.0018 | 0.0009 | 0.0003 | 0.0015 | weak |

At (0, 0.333, 0):

| ΔE (eV) | From | To | r² along x, y, z (Å²) | f along x | f along y | f along z | Kind |
| --- | --- | --- | --- | --- | --- | --- | --- |
| 2.424 | V1 (O p 64% and Sn s 24%) | C1 (Ti d 90%) | 0.0044, 0.0051, 0.0004 | 0.0028 | 0.0032 | 0.0002 | weak |
| 2.532 | V2 (O p 53%, Sn s 27% and Sn p 13%) | C1 (Ti d 90%) | 0.0044, 0.0923, 0.0024 | 0.0029 | 0.0614 | 0.0016 | allowed |
| 2.936 | V1 (O p 64% and Sn s 24%) | C2 (Ti d 52%, O p 30% and S p 12%) | 0.0073, 0.0370, 0.0041 | 0.0056 | 0.0285 | 0.0032 | weak |
| 2.991 | V1 (O p 64% and Sn s 24%) | C3 (Ti d 86% and O p 11%) | 0.0089, 0.0204, 0.0118 | 0.0070 | 0.0160 | 0.0092 | weak |
| 3.015 | V1 (O p 64% and Sn s 24%) | C4 (Ti d 58% and O p 28%) | 0.0018, 0.0049, 0.0126 | 0.0014 | 0.0039 | 0.0100 | weak |
| 3.044 | V2 (O p 53%, Sn s 27% and Sn p 13%) | C2 (Ti d 52%, O p 30% and S p 12%) | 0.0006, 0.0015, 0.0055 | 0.0005 | 0.0012 | 0.0044 | weak |
| 3.076 | V1 (O p 64% and Sn s 24%) | C5 (Ti d 73% and O p 19%) | 0.0027, 0.0009, 0.0219 | 0.0022 | 0.0007 | 0.0177 | weak |
| 3.092 | V3 (O p 98%) | C1 (Ti d 90%) | 0.0022, 0.0000, 0.0005 | 0.0018 | 0.0000 | 0.0004 | weak |
| 3.100 | V2 (O p 53%, Sn s 27% and Sn p 13%) | C3 (Ti d 86% and O p 11%) | 0.0029, 0.0037, 0.0023 | 0.0024 | 0.0030 | 0.0019 | weak |
| 3.123 | V2 (O p 53%, Sn s 27% and Sn p 13%) | C4 (Ti d 58% and O p 28%) | 0.0007, 0.0022, 0.0060 | 0.0006 | 0.0018 | 0.0049 | weak |
| 3.184 | V2 (O p 53%, Sn s 27% and Sn p 13%) | C5 (Ti d 73% and O p 19%) | 0.0006, 0.0013, 0.0086 | 0.0005 | 0.0011 | 0.0072 | weak |
| 3.198 | V4 (O p 98%) | C1 (Ti d 90%) | 0.0109, 0.0002, 0.0019 | 0.0091 | 0.0001 | 0.0016 | weak |

At Γ:

| ΔE (eV) | From | To | r² along x, y, z (Å²) | f along x | f along y | f along z | Kind |
| --- | --- | --- | --- | --- | --- | --- | --- |
| 2.476 | V1 (O p 63% and Sn s 23%) | C1 (Ti d 90%) | 0.0142, 0.0085, 0.0014 | 0.0093 | 0.0056 | 0.0009 | weak |
| 2.584 | V2 (O p 52%, Sn s 28% and Sn p 12%) | C1 (Ti d 90%) | 0.0134, 0.0051, 0.0072 | 0.0091 | 0.0035 | 0.0049 | weak |
| 2.961 | V1 (O p 63% and Sn s 23%) | C2 (Ti d 44%, O p 34% and S p 14%) | 0.0151, 0.0073, 0.0084 | 0.0117 | 0.0057 | 0.0065 | weak |
| 3.033 | V1 (O p 63% and Sn s 23%) | C3 (Ti d 87% and O p 11%) | 0.0076, 0.0013, 0.0339 | 0.0060 | 0.0010 | 0.0270 | weak |
| 3.050 | V1 (O p 63% and Sn s 23%) | C4 (Ti d 65% and O p 24%) | 0.0000, 0.0109, 0.0120 | 0.0000 | 0.0087 | 0.0096 | weak |
| 3.070 | V2 (O p 52%, Sn s 28% and Sn p 12%) | C2 (Ti d 44%, O p 34% and S p 14%) | 0.0004, 0.0040, 0.0236 | 0.0003 | 0.0032 | 0.0191 | weak |
| 3.116 | V1 (O p 63% and Sn s 23%) | C5 (Ti d 73% and O p 19%) | 0.0010, 0.0083, 0.0000 | 0.0008 | 0.0068 | 0.0000 | weak |
| 3.142 | V2 (O p 52%, Sn s 28% and Sn p 12%) | C3 (Ti d 87% and O p 11%) | 0.0096, 0.0014, 0.0075 | 0.0079 | 0.0011 | 0.0062 | weak |
| 3.153 | V3 (O p 98%) | C1 (Ti d 90%) | 0.0068, 0.0001, 0.0015 | 0.0056 | 0.0001 | 0.0013 | weak |
| 3.159 | V2 (O p 52%, Sn s 28% and Sn p 12%) | C4 (Ti d 65% and O p 24%) | 0.0033, 0.0042, 0.0210 | 0.0027 | 0.0035 | 0.0174 | weak |
| 3.221 | V4 (O p 98%) | C1 (Ti d 90%) | 0.0088, 0.0001, 0.0012 | 0.0074 | 0.0001 | 0.0010 | weak |
| 3.225 | V2 (O p 52%, Sn s 28% and Sn p 12%) | C5 (Ti d 73% and O p 19%) | 0.0037, 0.0039, 0.0016 | 0.0031 | 0.0033 | 0.0013 | weak |

The lowest transition, at (0, 0.333, 0.5), goes from O p 59% and Sn s 27% to Ti d 90%. It is weak, with f = 0.011 along y. The lowest allowed one at the points listed lies 0.134 eV higher, at (0, 0.333, 0).

#### The spectrum

These are rows of VASP's imaginary part, every 0.1 eV and then every 0.5, on the 5×3×2 mesh, from just under the gap, before any shift.

```
  frequency dependent IMAGINARY DIELECTRIC FUNCTION (independent particle, no local field effects) density-density
     E(ev)      X         Y         Z        XY        YZ        ZX
    2.100000    0.000000    0.000000    0.000000    0.000000    0.000000    0.000000
    2.200000    0.000000    0.000000    0.000000    0.000000    0.000000    0.000000
    2.300000    0.000000    0.000000    0.000000    0.000000    0.000000    0.000000
    2.400000    0.000381    0.002240    0.000192   -0.000341   -0.000203   -0.000060
    2.500000    0.044368    0.075540    0.014840   -0.021927    0.004555   -0.016722
    2.600000    0.136400    0.464619    0.038011   -0.068355    0.044782   -0.049000
    2.700000    0.554476    0.426448    0.123958   -0.120931    0.053446   -0.155881
    2.800000    0.381919    0.188198    0.108582   -0.098629    0.039379   -0.151986
    2.900000    0.013386    0.031678    0.021834    0.014658   -0.020449   -0.015992
    3.000000    0.170694    0.162071    0.178224    0.086602   -0.093658   -0.155495
    3.100000    0.637785    0.241665    0.546920   -0.037373   -0.048880   -0.422983
    3.200000    0.151150    0.137176    0.247625    0.031724   -0.026339   -0.068394
    3.300000    0.158096    0.184293    0.309945   -0.008610   -0.160475   -0.025435
    3.400000    0.102590    0.074374    0.280350   -0.047880    0.040183   -0.003082
    3.500000    0.047101    0.049493    0.014279   -0.036013    0.017415   -0.010295
    3.600000    0.357003    0.391379    0.289206   -0.256658    0.021194   -0.046946
    3.700000    0.493685    0.828033    1.400016   -0.106626    0.282987    0.103671
    3.800000    1.276577    1.023293    1.609835   -0.345810    0.108728    0.550078
    3.900000    1.289027    1.035414    1.953101   -0.242754    0.281130   -0.047043
    4.000000    2.746544    1.365364    1.485706   -0.386989    0.372658   -0.329519
    4.100000    1.931790    1.580971    1.757396   -0.657494    0.751580   -0.283087
    4.200000    1.715043    1.514352    1.910327    0.095389    0.617907    0.050401
    4.300000    0.880549    0.866111    1.167618    0.142553    0.058057   -0.356720
    4.400000    1.251966    1.349978    1.663819   -0.056925    0.022308    0.006321
    4.500000    0.648553    0.974117    1.035113    0.115827    0.349108    0.137067
    4.600000    1.055159    1.112362    1.183326    0.100587    0.052092    0.097962
    4.700000    2.292432    1.478089    1.727082    0.224438   -0.437724    0.308140
    4.800000    1.644564    1.128394    1.779472   -0.071047   -0.443857    0.506420
    4.900000    1.533973    1.207789    2.303014    0.111831   -0.584525   -0.157757
    5.000000    1.481193    0.804612    2.171092   -0.217728   -0.234715    0.021996
    5.100000    1.696434    1.491743    1.605470   -0.508783   -0.283941   -0.219586
    5.200000    1.691642    1.094634    2.068741   -0.526842   -0.547139    0.200893
    5.300000    1.975981    2.180636    3.141846    0.643637   -0.488116    0.231838
    5.400000    2.090594    2.508641    2.996076    0.083529   -1.030271    1.163513
    5.500000    5.326022    2.385223    1.718425    0.367147   -1.108052    0.530678
    5.600000    3.270205    2.323069    1.414630    0.372242   -0.889483   -0.184463
    5.700000    1.218315    1.001294    0.939536    0.184394    0.043272    0.002590
    5.800000    2.215765    1.436569    2.706406    0.143198   -0.467042   -0.730835
    5.900000    1.327025    1.179466    1.576696    0.109781   -0.538033   -0.098592
    6.000000    1.434859    1.861966    3.069999    0.515247   -0.790145   -0.100832
    6.100000    1.590153    2.400049    2.888423    0.707881   -0.866788   -0.393367
    6.200000    2.207805    3.490990    3.837228    0.364392   -0.745460   -0.052835
    6.300000    3.450853    2.767103    3.759225    0.327427   -0.090105   -0.809091
    6.400000    5.546262    3.389577    5.436058    0.062897    1.792765   -1.380153
    6.500000    3.181055    2.140620    3.383504   -0.171814    0.797371    0.191993
    6.600000    1.643486    2.615086    2.458183   -0.556984    0.614241   -0.297889
    6.700000    1.339671    1.493278    1.328205   -0.051775   -0.084378   -0.235886
    6.800000    1.290836    2.156619    2.698010    0.093578    0.966465    0.204529
    6.900000    1.374605    3.869632    2.996148    0.100315    1.254630    0.417177
    7.000000    1.350076    2.819093    2.582631    0.351389    1.507170    0.335899
    7.100000    1.714720    2.892660    1.991800    0.547714    0.379296    0.536693
    7.200000    2.042392    1.808991    1.713753   -0.241173   -0.166265    0.375345
    7.300000    2.132046    1.540575    1.578288    0.062119   -0.094636    0.228478
    7.400000    1.820980    1.640695    2.193004   -0.508009   -0.065198    0.594312
    7.500000    1.548119    1.632085    2.221171   -0.395218   -0.195522    0.199417
    7.600000    1.385260    1.537651    1.815704    0.000700   -0.226897    0.185587
    7.700000    1.469345    1.347372    1.516227   -0.131851    0.048649   -0.038480
    7.800000    1.658911    1.254363    1.555345   -0.021682   -0.046111    0.113751
    7.900000    2.321073    1.738786    2.001211    0.232094   -0.098699    0.362799
    8.000000    1.906510    1.931462    1.547991   -0.031110   -0.286095    0.369992
    8.100000    2.174883    1.793263    2.006137   -0.273621   -0.213558    0.623450
    8.200000    1.431349    1.022403    1.264786    0.102152   -0.056706    0.078027
    8.300000    1.492607    1.321709    1.572144   -0.086296   -0.146415    0.280279
    8.400000    1.589118    1.321104    2.143413   -0.265744   -0.340382    0.301815
    8.500000    1.723163    1.305459    1.777140   -0.290074   -0.113668    0.218079
    8.600000    1.649161    1.290734    1.575156   -0.112482   -0.051817    0.176632
    8.700000    1.741679    1.456680    2.249334   -0.361254   -0.539871    0.464686
    8.800000    1.974217    1.436276    1.623734   -0.037161   -0.305879    0.308869
    8.900000    1.758965    2.018168    1.940799   -0.071730   -0.183727    0.070164
    9.000000    1.661646    1.856639    1.661975   -0.088167   -0.138133   -0.057354
    9.100000    1.767197    1.402682    1.843748    0.076500    0.006138   -0.204317
    9.200000    1.494620    1.628800    1.639539    0.124483   -0.040397   -0.041511
    9.300000    1.928682    1.949593    1.991321    0.188740   -0.075688   -0.148805
    9.400000    1.720519    1.696035    2.108280    0.026629    0.043814   -0.141181
    9.500000    1.930820    1.659578    1.486647    0.056410   -0.138111   -0.059901
    9.600000    1.724628    1.676643    1.559705    0.009084   -0.238350   -0.128243
    9.700000    2.065251    1.704789    1.701756    0.122499   -0.118142    0.005143
    9.800000    2.131413    1.807006    1.599650    0.101654    0.060712   -0.061011
    9.900000    2.036804    1.933861    1.655510    0.194007    0.001445    0.122188
   10.000000    1.908026    2.158444    1.774334    0.090287   -0.207627    0.017073
   10.100000    1.988795    2.564486    1.888600    0.082788   -0.141545   -0.059638
   10.200000    2.244294    2.379468    2.265010    0.274645   -0.363046   -0.144328
   10.300000    2.107425    2.102424    2.498245    0.018079   -0.250888    0.001002
   10.400000    2.062153    2.054794    2.312096    0.036528   -0.324505    0.053574
   10.500000    2.293241    2.201099    2.785381    0.135001   -0.379614    0.088963
   10.600000    2.215542    2.204002    2.923617    0.134680   -0.297484    0.243362
   10.700000    2.535345    2.607226    3.393365    0.009015   -0.499388    0.306282
   10.800000    2.232339    2.753528    2.969040    0.026768   -0.148157    0.042461
   10.900000    2.256116    2.857348    3.125960   -0.029949   -0.351266    0.209218
   11.000000    2.440912    2.969400    3.244324    0.076610   -0.230763    0.082031
   11.100000    2.268840    2.575465    2.523974   -0.149827   -0.030670    0.163379
   11.200000    2.328081    2.697525    2.713120    0.050336   -0.085547   -0.059008
   11.300000    2.489084    2.656212    2.463286    0.184729    0.074914   -0.111719
   11.400000    2.579900    2.273305    2.280625   -0.119412    0.154713   -0.163145
   11.500000    2.326411    2.135886    2.041594    0.103297    0.223060    0.016757
   11.600000    2.539639    2.372198    2.334727   -0.000458    0.071854   -0.067640
   11.700000    2.544765    2.262967    2.266164   -0.003388   -0.026410   -0.035850
   11.800000    2.501874    2.249007    2.087623   -0.061932    0.038691   -0.179979
   11.900000    2.231369    2.161339    2.022051   -0.230498    0.208041   -0.098066
   12.000000    2.096727    1.812297    2.022160    0.108611   -0.054804   -0.020677
   12.100000    2.274340    1.973309    1.895143    0.115339    0.115713    0.021920
   12.200000    2.342155    1.929125    1.981524    0.081799   -0.021295    0.029797
   12.300000    1.977369    2.014608    1.914925    0.175598   -0.073490   -0.001842
   12.500000    2.440376    3.143879    2.216241   -0.318232    0.589787   -0.010881
   13.000000    2.008930    1.929502    1.981237   -0.006474    0.035027    0.075210
   13.500000    2.289564    2.172967    2.049994    0.021219    0.100460   -0.056290
   14.000000    1.786477    1.869863    1.856062    0.027300    0.003887    0.155177
   14.500000    1.558136    1.598653    1.348515   -0.031593    0.049834   -0.001205
   15.000000    1.772710    1.404163    1.711133    0.100762   -0.039937   -0.484601
   15.500000    1.406690    1.392045    1.348712    0.021917   -0.002358   -0.104003
   16.000000    1.641511    1.729180    1.565026    0.002142    0.068330   -0.050466
   16.500000    1.986302    2.047801    1.810254    0.126329   -0.057488    0.012076
   17.000000    2.423989    2.362560    2.089974    0.071284   -0.154343   -0.102800
   17.500000    1.960677    2.053845    1.956073   -0.063747   -0.011052   -0.048066
   18.000000    1.981583    1.969526    2.024328   -0.104589    0.080055   -0.058958
   18.500000    1.771813    1.820967    1.893134    0.001699   -0.006704    0.048071
   19.000000    1.628239    1.563223    1.667679    0.077072   -0.091289   -0.073115
   19.500000    1.330365    1.466994    1.535433   -0.057550   -0.055063    0.015412
   20.000000    1.273010    1.324585    1.257682   -0.000982   -0.015204   -0.041701
   20.500000    1.031032    1.084712    1.101450   -0.008636   -0.041673   -0.008101
   21.000000    1.062964    1.040351    1.024434    0.035176    0.010399    0.031333
   21.500000    0.877949    0.786630    0.901775   -0.005641    0.004780    0.009693
   22.000000    0.822982    0.844236    0.841345   -0.001023    0.005663    0.054302
   22.500000    0.795802    0.733110    0.832070   -0.016544    0.007630    0.042073
   23.000000    0.808338    0.755200    0.800921   -0.025905    0.044347    0.015364
   23.500000    0.746239    0.720259    0.736038   -0.022755   -0.000968    0.009045
   24.000000    0.660179    0.711831    0.704325    0.007539    0.013742    0.012814
```

Every transition under 30 eV was moved up by the 0.986 eV that brings the gap to HSE06's, with its dipole kept, and ε₁ was found again. That takes the mean static permittivity from 3.34 to 3.09, with principal values from 3.02 to 3.18.

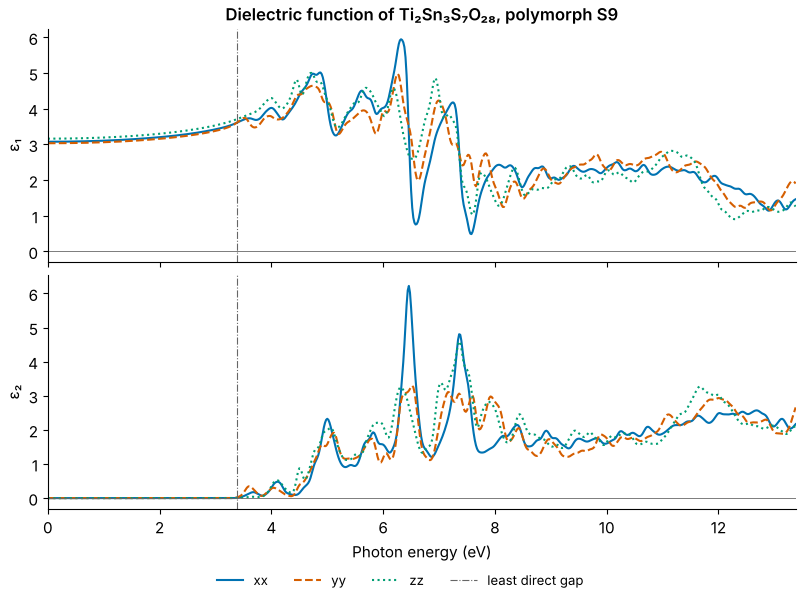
The real (top) and imaginary (bottom) diagonal parts of the dielectric tensor from independent transitions in r²SCAN+rVV10, moved up by 0.99 eV to HSE06's gap, smoothed by 0.05 eV.

The table gives the tensor that results, in the axes above, each value as a mean over 0.02 eV. The complex index is n + ik = √ε, the absorption coefficient is α = 4πk/λ, and the reflectance face on is |(√ε − 1)/(√ε + 1)|². In the table n, k and α are those of the mean of the tensor's diagonal, and R is the mean over its three principal polarisations.

| Energy (eV) | ε₁ xx | ε₁ yy | ε₁ zz | ε₁ xy | ε₁ xz | ε₁ yz | ε₂ xx | ε₂ yy | ε₂ zz | ε₂ xy | ε₂ xz | ε₂ yz | n | k | α (1/µm) | R (%) |
| --- | --- | --- | --- | --- | --- | --- | --- | --- | --- | --- | --- | --- | --- | --- | --- | --- |
| 0.0 | 3.08 | 3.03 | 3.16 | 0.00 | 0.03 | -0.04 | 0.00 | 0.00 | 0.00 | 0.00 | 0.00 | 0.00 | 1.758 | 0.000 | 0.00 | 7.6 |
| 0.5 | 3.08 | 3.04 | 3.17 | 0.00 | 0.03 | -0.04 | 0.00 | 0.00 | 0.00 | 0.00 | 0.00 | 0.00 | 1.760 | 0.000 | 0.00 | 7.6 |
| 1.0 | 3.11 | 3.06 | 3.19 | 0.00 | 0.03 | -0.05 | 0.00 | 0.00 | 0.00 | 0.00 | 0.00 | 0.00 | 1.767 | 0.000 | 0.00 | 7.7 |
| 1.5 | 3.14 | 3.10 | 3.24 | -0.01 | 0.03 | -0.05 | 0.00 | 0.00 | 0.00 | 0.00 | 0.00 | 0.00 | 1.778 | 0.000 | 0.00 | 7.8 |
| 2.0 | 3.20 | 3.16 | 3.30 | -0.01 | 0.03 | -0.05 | 0.00 | 0.00 | 0.00 | 0.00 | 0.00 | 0.00 | 1.795 | 0.000 | 0.00 | 8.1 |
| 2.4 | 3.27 | 3.22 | 3.37 | -0.01 | 0.03 | -0.05 | 0.00 | 0.00 | 0.00 | 0.00 | 0.00 | 0.00 | 1.814 | 0.000 | 0.00 | 8.4 |
| 2.5 | 3.29 | 3.24 | 3.39 | -0.01 | 0.02 | -0.05 | 0.00 | 0.00 | 0.00 | 0.00 | 0.00 | 0.00 | 1.819 | 0.000 | 0.00 | 8.4 |
| 2.6 | 3.31 | 3.27 | 3.42 | -0.01 | 0.02 | -0.05 | 0.00 | 0.00 | 0.00 | 0.00 | 0.00 | 0.00 | 1.826 | 0.000 | 0.00 | 8.5 |
| 2.7 | 3.34 | 3.29 | 3.44 | -0.01 | 0.02 | -0.05 | 0.00 | 0.00 | 0.00 | 0.00 | 0.00 | 0.00 | 1.832 | 0.000 | 0.00 | 8.6 |
| 2.8 | 3.36 | 3.32 | 3.47 | -0.02 | 0.02 | -0.05 | 0.00 | 0.00 | 0.00 | 0.00 | 0.00 | 0.00 | 1.840 | 0.000 | 0.00 | 8.7 |
| 2.9 | 3.39 | 3.35 | 3.50 | -0.02 | 0.02 | -0.05 | 0.00 | 0.00 | 0.00 | 0.00 | 0.00 | 0.00 | 1.848 | 0.000 | 0.00 | 8.9 |
| 3.0 | 3.42 | 3.38 | 3.53 | -0.02 | 0.02 | -0.06 | 0.00 | 0.00 | 0.00 | 0.00 | 0.00 | 0.00 | 1.856 | 0.000 | 0.00 | 9.0 |
| 3.1 | 3.46 | 3.42 | 3.57 | -0.02 | 0.01 | -0.06 | 0.00 | 0.00 | 0.00 | 0.00 | 0.00 | 0.00 | 1.866 | 0.000 | 0.00 | 9.1 |
| 3.2 | 3.50 | 3.47 | 3.61 | -0.03 | 0.01 | -0.06 | 0.00 | 0.00 | 0.00 | 0.00 | 0.00 | 0.00 | 1.878 | 0.000 | 0.00 | 9.3 |
| 3.3 | 3.55 | 3.53 | 3.66 | -0.03 | 0.00 | -0.06 | 0.00 | 0.00 | 0.00 | 0.00 | 0.00 | 0.00 | 1.892 | 0.000 | 0.00 | 9.5 |
| 3.4 | 3.63 | 3.64 | 3.72 | -0.05 | -0.01 | -0.06 | 0.01 | 0.02 | 0.00 | 0.00 | 0.00 | 0.00 | 1.913 | 0.003 | 0.09 | 9.8 |
| 3.5 | 3.69 | 3.75 | 3.78 | -0.05 | -0.02 | -0.05 | 0.05 | 0.08 | 0.02 | -0.02 | -0.02 | 0.00 | 1.934 | 0.012 | 0.42 | 10.1 |
| 3.6 | 3.73 | 3.58 | 3.84 | -0.05 | -0.02 | -0.07 | 0.14 | 0.44 | 0.04 | -0.07 | -0.05 | 0.04 | 1.929 | 0.054 | 1.96 | 10.1 |
| 3.7 | 3.62 | 3.43 | 3.88 | 0.02 | 0.01 | -0.11 | 0.26 | 0.26 | 0.05 | -0.12 | -0.05 | 0.02 | 1.909 | 0.050 | 1.86 | 9.8 |
| 3.8 | 3.65 | 3.53 | 3.98 | 0.07 | 0.01 | -0.13 | 0.11 | 0.07 | 0.03 | -0.04 | -0.04 | 0.01 | 1.929 | 0.018 | 0.71 | 10.1 |
| 3.9 | 4.00 | 3.86 | 4.25 | 0.06 | -0.15 | -0.18 | 0.16 | 0.24 | 0.20 | 0.07 | -0.15 | -0.11 | 2.010 | 0.050 | 1.96 | 11.3 |
| 4.0 | 4.15 | 3.93 | 4.47 | -0.01 | -0.17 | -0.14 | 0.32 | 0.38 | 0.37 | 0.09 | -0.24 | -0.12 | 2.047 | 0.086 | 3.50 | 11.9 |
| 4.1 | 3.81 | 3.71 | 4.14 | -0.04 | 0.14 | -0.05 | 0.43 | 0.27 | 0.53 | 0.08 | -0.32 | -0.11 | 1.975 | 0.104 | 4.34 | 10.9 |
| 4.2 | 3.50 | 3.68 | 3.89 | -0.16 | 0.46 | 0.00 | 0.25 | 0.12 | 0.29 | -0.01 | -0.11 | -0.02 | 1.923 | 0.057 | 2.41 | 10.0 |
| 4.3 | 3.87 | 3.86 | 4.07 | -0.14 | 0.26 | 0.04 | 0.15 | 0.07 | 0.17 | -0.02 | 0.00 | -0.05 | 1.984 | 0.033 | 1.43 | 10.9 |
| 4.4 | 4.08 | 4.18 | 4.46 | -0.16 | 0.20 | -0.09 | 0.09 | 0.04 | 0.08 | -0.04 | -0.01 | 0.01 | 2.059 | 0.017 | 0.78 | 12.0 |
| 4.5 | 4.40 | 4.33 | 4.40 | -0.21 | 0.12 | 0.21 | 0.08 | 0.80 | 2.37 | -0.14 | 0.20 | -1.09 | 2.107 | 0.257 | 11.71 | 14.2 |
| 4.6 | 4.56 | 4.56 | 4.59 | -0.11 | 0.16 | 0.36 | 0.37 | 0.54 | 0.28 | -0.28 | -0.05 | 0.14 | 2.141 | 0.093 | 4.32 | 13.3 |
| 4.7 | 4.86 | 4.53 | 4.79 | -0.12 | 0.13 | 0.12 | 0.36 | 0.72 | 0.77 | -0.13 | 0.11 | 0.11 | 2.179 | 0.142 | 6.76 | 13.9 |
| 4.8 | 4.65 | 4.42 | 4.38 | 0.08 | -0.18 | -0.12 | 1.09 | 0.93 | 1.46 | -0.25 | 0.48 | 0.03 | 2.134 | 0.272 | 13.21 | 13.9 |
| 4.9 | 5.35 | 4.47 | 5.12 | -0.04 | -0.24 | 0.23 | 1.92 | 1.70 | 1.70 | -0.22 | -0.14 | 0.01 | 2.266 | 0.391 | 19.40 | 16.2 |
| 5.0 | 4.26 | 4.49 | 4.27 | -0.02 | 0.02 | 0.35 | 2.70 | 1.64 | 1.75 | -0.25 | -0.41 | 0.64 | 2.137 | 0.475 | 24.08 | 15.2 |
| 5.1 | 3.36 | 4.10 | 3.84 | 0.17 | 0.22 | -0.33 | 2.13 | 2.17 | 1.93 | -0.93 | -0.40 | 0.88 | 2.008 | 0.517 | 26.71 | 14.5 |
| 5.2 | 3.20 | 3.04 | 3.42 | 0.54 | 0.25 | -0.68 | 1.16 | 1.30 | 1.38 | 0.07 | -0.02 | 0.45 | 1.828 | 0.351 | 18.51 | 10.3 |
| 5.3 | 3.72 | 3.58 | 3.71 | 0.26 | 0.54 | -0.61 | 0.90 | 0.97 | 1.05 | 0.14 | -0.15 | 0.07 | 1.932 | 0.253 | 13.58 | 10.8 |
| 5.4 | 3.97 | 3.65 | 3.85 | 0.27 | 0.39 | -0.39 | 1.14 | 1.47 | 1.38 | 0.01 | 0.07 | 0.18 | 1.984 | 0.335 | 18.32 | 12.0 |
| 5.5 | 4.15 | 3.84 | 4.36 | 0.11 | 0.45 | -0.69 | 0.81 | 1.21 | 1.42 | 0.15 | 0.16 | 0.26 | 2.048 | 0.280 | 15.63 | 12.6 |
| 5.6 | 4.65 | 4.04 | 4.29 | -0.05 | 0.24 | -1.03 | 1.05 | 1.15 | 0.95 | 0.05 | 0.07 | 0.04 | 2.095 | 0.251 | 14.24 | 13.0 |
| 5.7 | 3.97 | 3.99 | 4.56 | -0.18 | 0.52 | -0.93 | 1.51 | 1.27 | 1.60 | 0.05 | 0.34 | -0.56 | 2.073 | 0.352 | 20.33 | 13.1 |
| 5.8 | 4.55 | 4.04 | 4.62 | -0.40 | 0.63 | -0.87 | 2.07 | 1.81 | 2.14 | -0.40 | 0.79 | -0.82 | 2.150 | 0.467 | 27.44 | 14.8 |
| 5.9 | 3.79 | 3.22 | 4.14 | 0.27 | 0.05 | 0.09 | 1.25 | 1.01 | 1.87 | 0.02 | 0.16 | -0.40 | 1.960 | 0.350 | 20.96 | 11.7 |
| 6.0 | 4.09 | 4.26 | 3.80 | 0.38 | -0.14 | -0.44 | 1.44 | 0.96 | 2.04 | -0.25 | 0.23 | -0.39 | 2.045 | 0.362 | 22.01 | 13.2 |
| 6.1 | 4.05 | 3.61 | 4.14 | 0.48 | 0.09 | -0.42 | 1.31 | 1.17 | 1.58 | -0.10 | -0.15 | -0.42 | 2.011 | 0.337 | 20.84 | 12.3 |
| 6.2 | 4.89 | 4.69 | 4.80 | 0.77 | 0.44 | -0.52 | 1.59 | 1.21 | 2.40 | -0.39 | 0.27 | -0.59 | 2.223 | 0.390 | 24.48 | 15.7 |
| 6.3 | 6.47 | 5.33 | 4.03 | 0.73 | 0.39 | -0.80 | 2.40 | 3.23 | 3.80 | 0.90 | 0.48 | -0.55 | 2.389 | 0.657 | 41.97 | 19.7 |
| 6.4 | 7.12 | 4.17 | 3.21 | 0.56 | 0.37 | -0.72 | 2.91 | 3.02 | 3.18 | -0.06 | 1.23 | -1.30 | 2.296 | 0.661 | 42.90 | 18.5 |
| 6.5 | 0.81 | 4.11 | 2.93 | 0.67 | -1.52 | -0.15 | 3.87 | 2.32 | 1.87 | -0.04 | 0.72 | -1.20 | 1.784 | 0.754 | 49.67 | 18.8 |
| 6.6 | 0.86 | 2.21 | 2.95 | 0.39 | -0.98 | 0.69 | 2.89 | 2.36 | 1.47 | 0.43 | -0.31 | -0.96 | 1.583 | 0.708 | 47.36 | 15.4 |
| 6.7 | 1.75 | 2.56 | 3.64 | -0.24 | -0.16 | 0.63 | 1.34 | 1.12 | 1.10 | 0.14 | 0.07 | -0.10 | 1.667 | 0.356 | 24.17 | 8.5 |
| 6.8 | 1.98 | 2.90 | 3.72 | 0.03 | -0.22 | 0.48 | 1.40 | 1.14 | 1.76 | 0.13 | -0.34 | -0.41 | 1.742 | 0.411 | 28.30 | 9.5 |
| 6.9 | 2.88 | 3.81 | 4.69 | 0.24 | -0.17 | 0.29 | 1.05 | 0.95 | 1.09 | 0.21 | -0.18 | -0.31 | 1.965 | 0.263 | 18.36 | 11.2 |
| 7.0 | 3.46 | 4.38 | 4.33 | 0.38 | -0.64 | 0.38 | 1.52 | 2.12 | 3.16 | 0.61 | -0.29 | -0.89 | 2.086 | 0.543 | 38.52 | 15.1 |
| 7.1 | 3.95 | 4.08 | 3.47 | -0.02 | 0.07 | 1.34 | 1.79 | 2.52 | 2.71 | 0.77 | -0.26 | -0.74 | 2.040 | 0.573 | 41.24 | 15.9 |
| 7.2 | 4.21 | 2.81 | 3.66 | -0.81 | -0.79 | 1.92 | 2.26 | 3.22 | 3.42 | 0.33 | -0.28 | -0.53 | 2.024 | 0.734 | 53.54 | 18.6 |
| 7.3 | 4.20 | 3.00 | 3.44 | -0.50 | 0.32 | 2.29 | 3.29 | 2.49 | 3.28 | 0.42 | -0.60 | 0.08 | 2.026 | 0.745 | 55.14 | 18.5 |
| 7.4 | 0.64 | 1.90 | 0.88 | -0.51 | 1.47 | 0.15 | 4.41 | 2.91 | 3.87 | 0.17 | -0.49 | 1.31 | 1.588 | 1.175 | 88.10 | 22.2 |
| 7.5 | 1.63 | 2.98 | 2.21 | -0.97 | -0.06 | 0.78 | 3.76 | 2.47 | 3.97 | -0.37 | 0.15 | 1.00 | 1.783 | 0.953 | 72.46 | 17.7 |
| 7.6 | 0.78 | 3.20 | 1.26 | -0.31 | 0.27 | 0.57 | 1.94 | 3.56 | 2.91 | -0.92 | -0.60 | 1.02 | 1.590 | 0.882 | 67.97 | 14.9 |
| 7.7 | 1.44 | 2.31 | 2.43 | 0.34 | 0.81 | 0.69 | 1.33 | 1.55 | 1.58 | -0.04 | -0.17 | 0.09 | 1.516 | 0.491 | 38.32 | 9.0 |
| 7.8 | 1.87 | 2.56 | 1.96 | 0.15 | 0.71 | 0.37 | 1.15 | 2.00 | 2.52 | 0.00 | 0.20 | 0.96 | 1.578 | 0.599 | 47.35 | 9.8 |
| 7.9 | 2.24 | 2.42 | 1.68 | 0.25 | 0.53 | -0.05 | 1.45 | 3.27 | 2.87 | 0.27 | 0.44 | 1.28 | 1.644 | 0.769 | 61.58 | 12.9 |
| 8.0 | 2.50 | 1.85 | 1.56 | -0.06 | 0.30 | -0.69 | 1.50 | 2.77 | 2.70 | 0.28 | 0.38 | 1.36 | 1.584 | 0.732 | 59.38 | 13.2 |
| 8.1 | 2.53 | 1.50 | 1.35 | -0.41 | 0.30 | -1.05 | 1.76 | 2.81 | 2.10 | 0.47 | 0.56 | 0.29 | 1.524 | 0.730 | 59.92 | 13.3 |
| 8.2 | 2.16 | 1.29 | 1.73 | -0.32 | 0.06 | -0.68 | 1.76 | 1.50 | 1.62 | -0.08 | 0.25 | -0.01 | 1.432 | 0.568 | 47.19 | 9.2 |
| 8.3 | 2.49 | 1.96 | 2.34 | -0.45 | 0.29 | -0.60 | 2.01 | 1.57 | 1.62 | 0.06 | 0.40 | -0.08 | 1.598 | 0.542 | 45.60 | 9.4 |
| 8.4 | 2.40 | 2.24 | 2.54 | -0.51 | -0.13 | -0.51 | 2.30 | 2.10 | 2.58 | -0.75 | 0.47 | -0.13 | 1.693 | 0.687 | 58.51 | 12.2 |
| 8.5 | 1.75 | 1.45 | 1.79 | 0.12 | -0.12 | -0.32 | 1.76 | 1.93 | 2.49 | -0.46 | 0.36 | -0.14 | 1.468 | 0.702 | 60.48 | 11.0 |
| 8.6 | 2.18 | 1.80 | 1.75 | 0.07 | -0.16 | -0.19 | 1.84 | 1.55 | 1.91 | -0.02 | 0.07 | -0.20 | 1.502 | 0.589 | 51.33 | 9.1 |
| 8.7 | 2.47 | 1.81 | 1.95 | 0.04 | 0.12 | -0.18 | 1.54 | 1.21 | 1.74 | -0.12 | 0.06 | 0.13 | 1.522 | 0.492 | 43.37 | 7.9 |
| 8.8 | 2.23 | 2.15 | 1.78 | 0.24 | 0.06 | -0.26 | 1.64 | 1.25 | 1.64 | 0.08 | 0.16 | -0.04 | 1.517 | 0.497 | 44.34 | 7.9 |
| 8.9 | 2.32 | 2.33 | 1.65 | -0.11 | 0.05 | -0.24 | 2.16 | 1.62 | 1.61 | 0.20 | 0.24 | -0.12 | 1.559 | 0.576 | 51.93 | 9.4 |
| 9.0 | 1.96 | 1.91 | 1.81 | -0.07 | -0.03 | -0.12 | 1.80 | 1.94 | 1.58 | 0.07 | 0.27 | -0.26 | 1.498 | 0.592 | 54.00 | 9.1 |
| 9.1 | 1.95 | 1.88 | 1.96 | -0.09 | -0.14 | -0.15 | 1.90 | 1.43 | 1.58 | -0.02 | 0.33 | -0.09 | 1.493 | 0.548 | 50.59 | 8.4 |
| 9.2 | 2.16 | 2.06 | 2.18 | -0.09 | -0.10 | -0.07 | 1.49 | 1.03 | 1.29 | 0.10 | 0.06 | -0.02 | 1.519 | 0.418 | 38.98 | 6.9 |
| 9.3 | 2.18 | 2.16 | 2.49 | -0.12 | 0.02 | -0.22 | 1.38 | 1.17 | 1.67 | -0.12 | 0.38 | -0.16 | 1.574 | 0.448 | 42.19 | 7.8 |
| 9.4 | 2.51 | 2.39 | 2.33 | -0.08 | -0.11 | 0.03 | 1.67 | 1.40 | 2.26 | -0.27 | 0.31 | -0.22 | 1.644 | 0.541 | 51.51 | 9.9 |
| 9.5 | 2.28 | 2.43 | 2.08 | 0.00 | -0.23 | 0.00 | 1.68 | 1.17 | 1.79 | -0.22 | 0.19 | -0.18 | 1.582 | 0.489 | 47.09 | 8.6 |
| 9.6 | 2.20 | 2.39 | 2.10 | 0.14 | -0.18 | -0.21 | 1.66 | 1.35 | 1.80 | -0.08 | 0.10 | -0.05 | 1.578 | 0.509 | 49.54 | 8.7 |
| 9.7 | 2.34 | 2.60 | 2.07 | 0.12 | -0.23 | -0.05 | 1.63 | 1.51 | 2.16 | -0.31 | 0.42 | -0.43 | 1.623 | 0.545 | 53.57 | 9.9 |
| 9.8 | 2.20 | 2.78 | 2.01 | 0.12 | -0.22 | 0.03 | 1.75 | 1.39 | 1.66 | -0.15 | 0.36 | -0.33 | 1.606 | 0.499 | 49.53 | 9.1 |
| 9.9 | 1.99 | 2.27 | 1.70 | 0.20 | -0.49 | 0.08 | 1.60 | 1.87 | 1.65 | -0.10 | 0.10 | -0.17 | 1.518 | 0.562 | 56.43 | 9.2 |
| 10.0 | 2.26 | 2.19 | 2.22 | 0.22 | -0.38 | 0.08 | 1.57 | 1.74 | 1.64 | -0.04 | -0.08 | -0.15 | 1.580 | 0.521 | 52.83 | 8.9 |
| 10.1 | 2.43 | 2.33 | 2.13 | 0.24 | -0.18 | 0.01 | 1.89 | 1.46 | 1.93 | 0.02 | -0.25 | 0.03 | 1.611 | 0.547 | 55.97 | 9.4 |
| 10.2 | 2.73 | 2.59 | 2.30 | 0.24 | -0.26 | 0.00 | 1.99 | 1.71 | 1.69 | 0.24 | -0.13 | -0.04 | 1.682 | 0.534 | 55.20 | 10.0 |
| 10.3 | 2.22 | 2.35 | 2.00 | -0.05 | -0.22 | 0.06 | 1.93 | 1.94 | 2.02 | 0.20 | -0.18 | -0.05 | 1.601 | 0.613 | 64.01 | 10.4 |
| 10.4 | 2.37 | 2.50 | 2.01 | 0.05 | 0.06 | -0.20 | 1.73 | 1.73 | 1.81 | 0.06 | -0.15 | -0.04 | 1.610 | 0.546 | 57.52 | 9.5 |
| 10.5 | 2.18 | 2.43 | 1.88 | 0.10 | -0.21 | -0.10 | 1.84 | 1.72 | 1.45 | 0.05 | -0.16 | -0.14 | 1.564 | 0.533 | 56.73 | 8.8 |
| 10.6 | 2.32 | 2.44 | 2.13 | 0.13 | 0.11 | -0.01 | 1.72 | 1.59 | 1.52 | 0.08 | -0.07 | -0.20 | 1.597 | 0.504 | 54.18 | 8.7 |
| 10.7 | 2.49 | 2.69 | 2.26 | 0.02 | 0.06 | 0.13 | 2.26 | 1.85 | 1.79 | 0.09 | 0.03 | -0.08 | 1.680 | 0.585 | 63.46 | 10.7 |
| 10.8 | 2.06 | 2.64 | 2.25 | 0.10 | 0.04 | -0.05 | 1.93 | 1.76 | 1.52 | 0.09 | -0.04 | 0.06 | 1.615 | 0.539 | 58.95 | 9.5 |
| 10.9 | 2.03 | 2.62 | 2.33 | 0.00 | -0.08 | -0.23 | 1.83 | 1.89 | 1.53 | 0.21 | 0.07 | -0.01 | 1.619 | 0.540 | 59.68 | 9.5 |
| 11.0 | 2.29 | 2.82 | 2.64 | -0.13 | 0.00 | -0.14 | 1.85 | 2.20 | 1.76 | 0.01 | 0.04 | -0.22 | 1.705 | 0.568 | 63.31 | 10.7 |
| 11.1 | 2.39 | 2.43 | 2.82 | 0.03 | -0.10 | -0.12 | 2.08 | 2.59 | 1.96 | 0.12 | -0.12 | -0.14 | 1.721 | 0.642 | 72.27 | 12.0 |
| 11.2 | 2.27 | 2.16 | 2.75 | -0.07 | 0.18 | -0.11 | 2.16 | 2.30 | 2.20 | 0.23 | -0.06 | -0.34 | 1.682 | 0.660 | 74.90 | 11.9 |
| 11.3 | 2.26 | 2.25 | 2.72 | -0.07 | -0.01 | -0.12 | 2.14 | 2.10 | 2.63 | 0.02 | 0.04 | -0.24 | 1.693 | 0.676 | 77.40 | 12.1 |
| 11.4 | 2.38 | 2.52 | 2.71 | -0.02 | 0.21 | 0.06 | 2.22 | 2.18 | 2.42 | 0.03 | 0.20 | -0.29 | 1.724 | 0.659 | 76.17 | 12.2 |
| 11.5 | 2.13 | 2.47 | 2.64 | -0.07 | -0.07 | -0.06 | 2.21 | 2.19 | 2.92 | 0.08 | 0.06 | -0.40 | 1.709 | 0.714 | 83.20 | 12.9 |
| 11.6 | 2.26 | 2.65 | 2.57 | -0.03 | 0.04 | 0.10 | 2.65 | 2.45 | 3.30 | 0.15 | 0.44 | -0.28 | 1.766 | 0.792 | 93.12 | 14.7 |
| 11.7 | 1.89 | 2.41 | 1.81 | 0.00 | -0.17 | 0.19 | 2.35 | 2.60 | 3.28 | 0.11 | 0.23 | -0.48 | 1.651 | 0.830 | 98.47 | 14.5 |
| 11.8 | 1.86 | 2.29 | 1.78 | -0.06 | 0.10 | 0.16 | 2.16 | 2.81 | 3.10 | 0.03 | 0.15 | -0.26 | 1.630 | 0.825 | 98.64 | 14.2 |
| 11.9 | 2.09 | 1.97 | 1.42 | 0.03 | -0.17 | 0.39 | 2.16 | 2.79 | 2.94 | 0.04 | 0.16 | -0.29 | 1.586 | 0.829 | 99.98 | 14.4 |
| 12.0 | 2.11 | 1.90 | 1.35 | -0.17 | -0.21 | 0.31 | 2.76 | 3.21 | 3.48 | 0.07 | -0.08 | -0.34 | 1.645 | 0.958 | 116.50 | 17.1 |
| 12.1 | 2.02 | 1.83 | 1.30 | -0.10 | -0.25 | 0.49 | 2.44 | 2.97 | 2.77 | -0.21 | 0.11 | 0.09 | 1.572 | 0.868 | 106.40 | 15.1 |
| 12.2 | 1.92 | 1.45 | 0.96 | 0.15 | -0.15 | 0.27 | 2.37 | 2.75 | 2.74 | 0.03 | -0.09 | -0.23 | 1.489 | 0.879 | 108.69 | 14.9 |
| 12.3 | 1.69 | 1.17 | 0.87 | -0.05 | -0.12 | 0.43 | 2.46 | 2.62 | 2.41 | 0.10 | -0.03 | 0.07 | 1.419 | 0.880 | 109.69 | 14.9 |
| 12.4 | 1.75 | 1.47 | 1.01 | 0.11 | -0.17 | 0.36 | 2.61 | 2.52 | 2.19 | 0.08 | -0.12 | 0.25 | 1.455 | 0.839 | 105.41 | 13.9 |
| 12.5 | 1.56 | 1.20 | 1.23 | -0.20 | -0.17 | 0.08 | 2.27 | 2.09 | 2.06 | 0.03 | -0.06 | 0.17 | 1.387 | 0.771 | 97.67 | 12.0 |
| 12.6 | 1.65 | 1.36 | 1.00 | -0.01 | -0.07 | 0.13 | 2.52 | 2.31 | 2.16 | 0.03 | -0.04 | 0.10 | 1.418 | 0.822 | 105.00 | 13.2 |
| 12.7 | 1.44 | 1.32 | 1.13 | -0.13 | -0.11 | 0.19 | 2.82 | 2.23 | 2.30 | -0.15 | -0.29 | 0.10 | 1.427 | 0.859 | 110.63 | 13.9 |
| 12.8 | 1.29 | 1.36 | 1.12 | -0.18 | -0.03 | 0.19 | 2.32 | 2.05 | 1.92 | -0.02 | -0.17 | 0.06 | 1.360 | 0.770 | 99.92 | 11.8 |
| 12.9 | 1.01 | 1.16 | 1.31 | 0.15 | 0.12 | 0.01 | 2.27 | 2.26 | 2.06 | -0.33 | -0.09 | 0.21 | 1.349 | 0.814 | 106.43 | 12.7 |
| 13.0 | 1.37 | 1.33 | 1.24 | 0.19 | 0.05 | 0.04 | 2.03 | 1.84 | 2.09 | 0.13 | -0.02 | -0.10 | 1.359 | 0.730 | 96.22 | 10.9 |
| 13.1 | 1.41 | 1.42 | 1.15 | 0.00 | 0.09 | 0.03 | 2.29 | 1.97 | 2.03 | 0.07 | 0.10 | 0.06 | 1.379 | 0.760 | 100.97 | 11.6 |
| 13.2 | 0.99 | 1.63 | 1.08 | -0.04 | 0.01 | 0.09 | 2.14 | 1.86 | 1.86 | 0.11 | 0.06 | -0.04 | 1.331 | 0.734 | 98.16 | 11.1 |
| 13.3 | 1.36 | 1.99 | 1.52 | -0.08 | -0.12 | 0.03 | 1.95 | 2.06 | 2.07 | 0.21 | -0.05 | -0.17 | 1.452 | 0.698 | 94.13 | 10.8 |
| 13.5 | 1.24 | 0.77 | 1.16 | -0.15 | 0.04 | -0.08 | 2.50 | 3.24 | 2.28 | -0.43 | -0.03 | 0.63 | 1.402 | 0.953 | 130.45 | 15.7 |
| 14.0 | 1.30 | 1.23 | 1.24 | 0.05 | 0.08 | 0.08 | 2.02 | 2.05 | 1.98 | -0.02 | 0.13 | 0.04 | 1.349 | 0.748 | 106.15 | 11.2 |
| 14.5 | 0.80 | 0.73 | 0.69 | -0.05 | 0.00 | -0.03 | 2.21 | 1.98 | 1.93 | 0.02 | -0.08 | 0.09 | 1.206 | 0.846 | 124.40 | 13.6 |
| 15.0 | 0.68 | 0.81 | 0.73 | 0.00 | 0.00 | -0.04 | 1.85 | 1.88 | 1.87 | 0.04 | 0.17 | -0.04 | 1.173 | 0.796 | 121.06 | 12.4 |
| 15.5 | 0.71 | 0.79 | 0.67 | 0.08 | -0.22 | 0.01 | 1.60 | 1.59 | 1.33 | -0.07 | 0.04 | 0.02 | 1.094 | 0.689 | 108.22 | 10.1 |
| 16.0 | 0.78 | 0.86 | 0.67 | -0.02 | 0.00 | -0.02 | 1.70 | 1.35 | 1.67 | 0.10 | -0.48 | -0.10 | 1.123 | 0.701 | 113.75 | 10.0 |
| 16.5 | 0.99 | 1.21 | 1.07 | 0.03 | 0.05 | 0.09 | 1.40 | 1.41 | 1.28 | 0.00 | -0.10 | 0.02 | 1.192 | 0.572 | 95.66 | 7.2 |
| 17.0 | 1.15 | 1.32 | 1.21 | 0.10 | 0.02 | -0.08 | 1.51 | 1.68 | 1.47 | 0.05 | -0.07 | 0.04 | 1.266 | 0.613 | 105.71 | 8.1 |
| 17.5 | 1.20 | 1.24 | 1.35 | 0.00 | 0.03 | -0.04 | 2.00 | 2.11 | 1.89 | 0.14 | 0.01 | -0.05 | 1.347 | 0.741 | 131.49 | 11.1 |
| 18.0 | 0.82 | 0.93 | 1.04 | -0.10 | -0.04 | -0.06 | 2.30 | 2.31 | 2.14 | 0.05 | -0.12 | -0.17 | 1.297 | 0.867 | 158.22 | 13.9 |
| 18.5 | 0.58 | 0.34 | 0.68 | -0.07 | -0.04 | 0.09 | 1.94 | 2.03 | 1.93 | -0.03 | -0.05 | -0.02 | 1.133 | 0.868 | 162.73 | 14.6 |
| 19.0 | 0.31 | 0.43 | 0.49 | 0.06 | 0.10 | 0.02 | 1.96 | 1.97 | 2.03 | -0.11 | -0.03 | 0.08 | 1.104 | 0.900 | 173.25 | 15.7 |
| 19.5 | 0.07 | 0.26 | 0.21 | -0.02 | 0.08 | 0.04 | 1.72 | 1.77 | 1.85 | -0.01 | 0.07 | 0.04 | 0.992 | 0.896 | 177.11 | 16.9 |
| 20.0 | 0.06 | 0.15 | -0.01 | -0.01 | -0.03 | 0.04 | 1.67 | 1.64 | 1.69 | 0.09 | -0.07 | -0.09 | 0.932 | 0.895 | 181.45 | 17.8 |
| 20.5 | 0.00 | 0.07 | -0.12 | -0.03 | 0.02 | 0.04 | 1.37 | 1.51 | 1.53 | -0.04 | 0.03 | -0.03 | 0.853 | 0.862 | 179.18 | 18.4 |
| 21.0 | -0.03 | -0.07 | -0.08 | -0.03 | 0.01 | 0.00 | 1.25 | 1.27 | 1.23 | -0.01 | -0.03 | -0.01 | 0.773 | 0.811 | 172.56 | 18.7 |
| 21.5 | 0.05 | 0.02 | 0.02 | 0.04 | 0.02 | 0.04 | 1.00 | 1.09 | 1.09 | -0.02 | 0.01 | -0.04 | 0.739 | 0.717 | 156.25 | 16.4 |
| 22.0 | -0.07 | 0.12 | 0.12 | -0.17 | -0.02 | 0.07 | 0.98 | 1.10 | 0.97 | 0.00 | 0.03 | 0.01 | 0.732 | 0.695 | 154.93 | 16.3 |
| 22.5 | 0.11 | 0.10 | 0.05 | 0.00 | -0.01 | 0.02 | 0.88 | 0.81 | 0.90 | -0.01 | 0.01 | 0.00 | 0.690 | 0.627 | 142.94 | 15.0 |
| 23.0 | 0.12 | 0.07 | 0.13 | -0.02 | 0.00 | 0.01 | 0.81 | 0.81 | 0.87 | -0.01 | 0.05 | 0.00 | 0.687 | 0.604 | 140.90 | 14.5 |
| 23.5 | 0.21 | 0.16 | 0.13 | 0.00 | -0.03 | -0.01 | 0.81 | 0.75 | 0.82 | -0.02 | 0.03 | 0.00 | 0.699 | 0.569 | 135.62 | 12.9 |
| 24.0 | 0.22 | 0.18 | 0.16 | 0.03 | -0.01 | 0.00 | 0.81 | 0.74 | 0.80 | -0.04 | 0.01 | 0.03 | 0.704 | 0.554 | 134.79 | 12.3 |
| 24.5 | 0.19 | 0.18 | 0.16 | 0.02 | -0.03 | -0.02 | 0.75 | 0.71 | 0.71 | 0.01 | 0.01 | -0.02 | 0.678 | 0.532 | 132.02 | 12.5 |
| 25.0 | 0.17 | 0.22 | 0.17 | 0.02 | 0.01 | -0.03 | 0.68 | 0.73 | 0.76 | 0.00 | 0.01 | 0.01 | 0.685 | 0.529 | 134.01 | 12.2 |

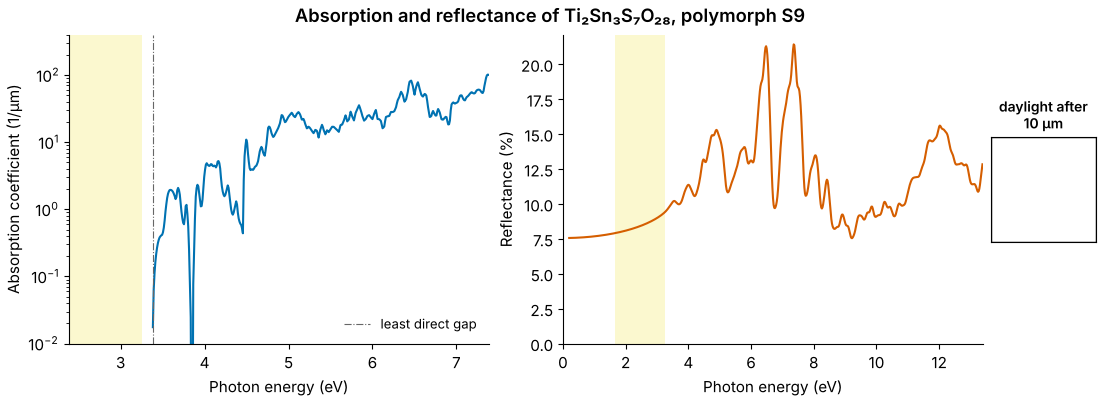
The absorption coefficient of the mean permittivity (left), and the reflectance face on as a mean over polarisations, smoothed by 0.05 eV (middle), moved up by 0.99 eV to HSE06's gap. Yellow marks the visible range. The square is the colour of daylight after 10 µm of the crystal, with no loss to reflection.

Daylight that has passed 10 µm of the crystal has the CIELAB coordinates L* 100, a* 0, b* 0, which is colourless. With no shift it has L* 95, a* -7, b* 91, which is yellow. Daylight and the eye are the CIE's standards, D65 and the observer of 1931. Excitons, which are left out, absorb below the gap, and so could colour it.

These are the most prominent peaks of the mean ε₂ between bands below 13 eV, after smoothing by 0.1 eV. The shares are those of the transitions within 0.25 eV of each, by the shells on which they start and end.

| Energy (eV) | ε₂ | Largest shares |
| --- | --- | --- |
| 4.10 | 0.35 | O p → Ti d 33%, O p → O p 18% and Sn s → Ti d 13% |
| 5.02 | 1.85 | O p → Ti d 68% and O p → O p 16% |
| 6.44 | 3.51 | O p → Ti d 41%, O p → O p 16% and O p → Sn p 11% |
| 7.36 | 3.69 | O p → Ti d 30%, O p → Sn p 18% and O p → O p 13% |
| 11.98 | 2.76 | O p → O p 38%, O p → S p 14% and O p → Sn p 11% |

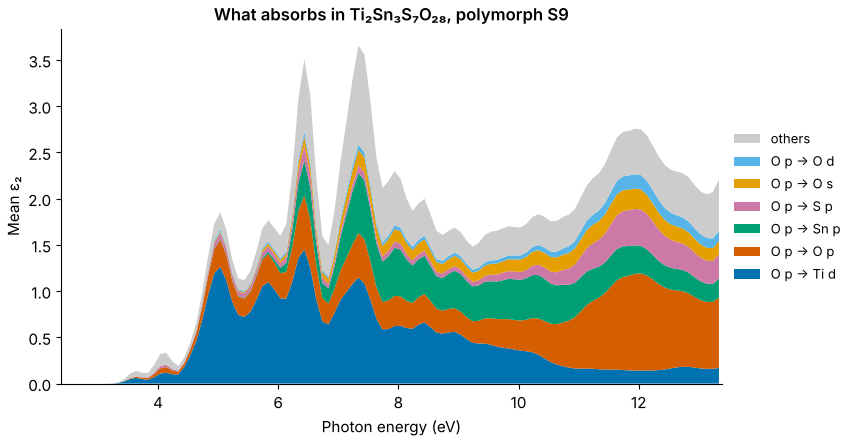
The mean ε₂, moved up by 0.99 eV to HSE06's gap, smoothed by 0.1 eV and split by the shells on which its transitions start and end. The shares are those at the coarser mesh's points, by the states' weights in the atoms' spheres.

#### Energy loss and films

A fast electron loses energy in proportion to −Im(1/ε), which peaks at a plasmon, where ε₁ passes through zero. A peak at which ε₁ stays far from zero comes from transitions between bands, and the main plasmon can lie above the range shown. Local fields, which are left out, move such peaks, and transitions above 30 eV count here only by their static part. The curve is highest near the end of its range, and isn't reliable there, since local fields can damp such a rise strongly and the calculated bands are running out.

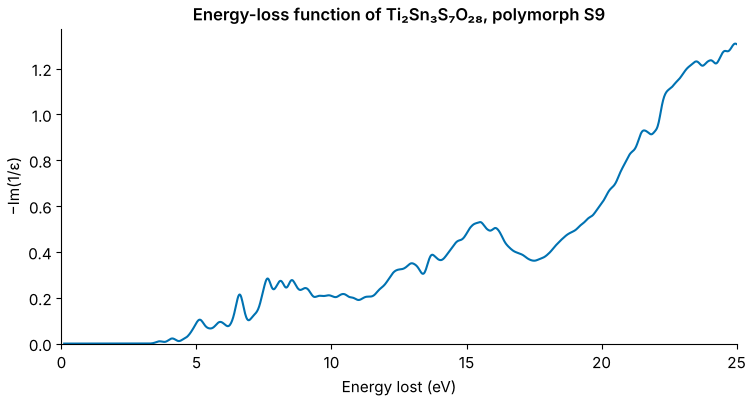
The loss function of the mean permittivity, as fast electrons would see it at small angles, moved up by 0.99 eV to HSE06's gap, smoothed by 0.1 eV.

| Peak (eV) | −Im(1/ε) | ε₁ there | ε₂ there |
| --- | --- | --- | --- |
| 15.50 | 0.53 | 0.72 | 1.51 |

A free-standing film of thickness d passes the share |(1 − r²) e^(iδ) / (1 − r² e^(2iδ))|² of the light, with r = (√ε − 1)/(√ε + 1) and δ = 2π √ε d/λ. The table gives it in %, for the mean permittivity.

| Wavelength (nm) | 50 nm | 200 nm | 1000 nm |
| --- | --- | --- | --- |
| 193 | 3.5 | 0.0 | 0.0 |
| 248 | 24.8 | 0.6 | 0.0 |
| 355 | 66.0 | 80.1 | 58.9 |
| 405 | 69.8 | 90.7 | 87.1 |
| 486 | 74.3 | 71.1 | 71.1 |
| 589 | 79.4 | 86.3 | 95.8 |
| 656 | 82.2 | 97.0 | 72.8 |
| 1064 | 91.7 | 78.5 | 79.0 |
| 1550 | 95.8 | 74.0 | 82.8 |
| 2500 | 98.3 | 82.5 | 75.4 |

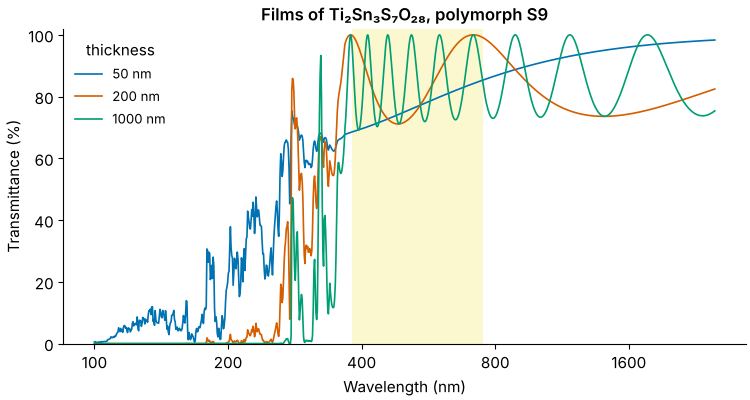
The transmittance of free-standing films of fine grains, with their interference fringes, moved up by 0.99 eV to HSE06's gap. Yellow marks the visible range.

#### Refractive index

Under the gap the principal indices are the roots of the tensor's eigenvalues, and the birefringence is the greatest less the least. The lattice's part, which lowers the index in the infrared, is left out.

| Wavelength (nm) | Least | Middle | Greatest | Mean | Birefringence |
| --- | --- | --- | --- | --- | --- |
| 405 | 1.839 | 1.856 | 1.892 | 1.862 | 0.053 |
| 486 | 1.800 | 1.816 | 1.851 | 1.822 | 0.051 |
| 589 | 1.777 | 1.793 | 1.827 | 1.799 | 0.050 |
| 656 | 1.769 | 1.784 | 1.818 | 1.790 | 0.049 |
| 1064 | 1.749 | 1.764 | 1.796 | 1.770 | 0.047 |
| 1550 | 1.743 | 1.757 | 1.790 | 1.763 | 0.047 |
| 2500 | 1.740 | 1.754 | 1.786 | 1.760 | 0.047 |
| 5000 | 1.738 | 1.753 | 1.785 | 1.759 | 0.046 |

The Abbe number is (n₅₈₉ − 1)/(n₄₈₆ − n₆₅₆) = 0.7990/0.03204 = 25. Infrared phonons and excitons, which are missing, would both lower it.

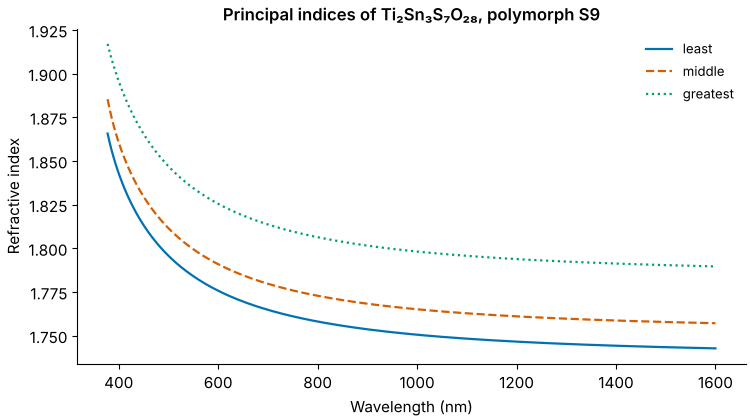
The three principal refractive indices where the crystal doesn't absorb by direct transitions, moved up by 0.99 eV to HSE06's gap. The lattice's part is left out.

Up to 2.54 eV the mean permittivity fits Sellmeier's form n² = 2.0986 + 0.9929 λ²/(λ² − 0.04433), with λ in µm, and misses by 9.5e-05 as a root mean square. From it come the group index, n − λ dn/dλ, and the dispersion of the group velocity, λ³/(2πc²) d²n/dλ². The lattice's part, which turns the dispersion negative in the infrared, is left out.

| Wavelength (nm) | Index | Group index | Dispersion (fs²/mm) |
| --- | --- | --- | --- |
| 589 | 1.799 | 1.892 | 342 |
| 656 | 1.790 | 1.861 | 282 |
| 1064 | 1.770 | 1.794 | 141 |
| 1550 | 1.764 | 1.774 | 91 |
| 2500 | 1.760 | 1.764 | 54 |

#### Excitons

The gap is indirect, so this is the exciton between the two band edges, and not the one that light makes directly. The band structure's run gave the edges' curvatures along x, y and z, as inverse masses in units of the free electron's: 0.310, 0.205, 0.199 for holes and 0.462, 0.052, 0.010 for electrons. Their means are 0.238 and 0.175, so the reduced mass is μ = 1/(0.238 + 0.175) = 2.423. With the electronic permittivity ε = 3.09, the hydrogen model binds an exciton by 13.606 eV × μ/ε² = 3450 meV, at a radius of 0.529 Å × ε/μ = 0.7 Å. That radius is under 8 Å, the least at which the model is trusted here, so the number only says that the exciton is tightly bound.

#### As a solar absorber

A film of thickness d with a mirror behind it absorbs the share 1 − exp(−2αd) of each energy in the standard spectrum AM1.5G (ASTM G173, 1000 W/m²), which gives its short-circuit current J. Its dark current is taken as the emission of a perfect absorber with its gap of 3.3834 eV, without spin–orbit coupling, at 300 K: J₀ = 2πq (kT)³ (x² + 2x + 2) exp(−x)/(h³c²) = 6.90e-51 mA/cm², with q the electron's charge and x the gap over kT. So a weak edge lowers the current, and isn't allowed to raise the open-circuit voltage, V = kT ln(J/J₀ + 1)/q. The efficiency is the greatest power on the diode's curve, J × V × the fill factor, over the sunlight's. All the sunlight above the gap would give 0.6 mA/cm² and 1.8%, which is Shockley and Queisser's limit. Defects, reflection and transport are left out.

| Thickness (nm) | J (mA/cm²) | Share of the light above the gap (%) | V (V) | Fill factor | Efficiency (%) |
| --- | --- | --- | --- | --- | --- |
| 50 | 0.06 | 9 | 2.912 | 0.950 | 0.2 |
| 100 | 0.10 | 16 | 2.928 | 0.950 | 0.3 |
| 200 | 0.18 | 29 | 2.942 | 0.950 | 0.5 |
| 500 | 0.33 | 51 | 2.957 | 0.950 | 0.9 |
| 1000 | 0.43 | 68 | 2.964 | 0.950 | 1.2 |
| 2000 | 0.51 | 81 | 2.969 | 0.950 | 1.5 |
| 5000 | 0.58 | 91 | 2.972 | 0.950 | 1.6 |

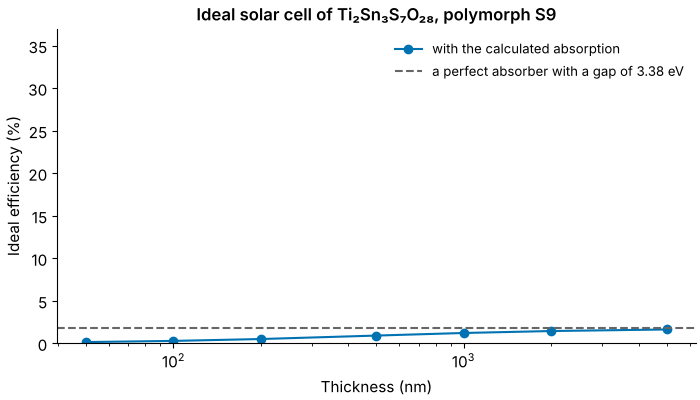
An ideal solar cell's efficiency against the film's thickness, with two passes of the light and a perfect absorber's dark current.

#### Error bars

Each value was found again from the coarser mesh's spectrum, and with the gap raised by its own error bar. Its error bar is the root of the sum of the two changes' squares. That covers the sampling of the Brillouin zone alone. The last column has each value with r²SCAN+rVV10's own gap, and so shows how much it hangs on the functional. Neither covers excitons, local fields or the lattice's motion.

|  | Finer mesh | Coarser mesh | Gap raised by its error bar | ± | With no shift |
| --- | --- | --- | --- | --- | --- |
| Mean electronic permittivity after the shift | 3.091 | 3.092 | 3.088 | 0.003 | 3.343 |
| Least principal permittivity | 3.020 | 3.020 | 3.017 | 0.003 | 3.260 |
| Greatest principal permittivity | 3.184 | 3.182 | 3.180 | 0.004 | 3.451 |
| Mean index at 589 nm | 1.7990 | 1.7991 | 1.7978 | 0.0012 | 1.9021 |
| Birefringence at 589 nm without local fields | 0.0499 | 0.0487 | 0.0498 | 0.0012 | 0.0554 |
| Abbe number | 24.9 | 25.1 | 25.1 | 0.2 | – |
| Energy at which absorption first reaches 1 per µm (eV) | 3.537 | 3.529 | 3.552 | 0.017 | 2.566 |
| Absorption 0.5 eV above the least direct gap (1/µm) | 0.62 | 0.28 | 0.39 | 0.41 | 0.28 |
| Absorption 1 eV above the least direct gap (1/µm) | 1.26 | 1.00 | 1.44 | 0.31 | 1.10 |
| Ideal solar efficiency of a 500 nm film (%) | 0.92 | 0.91 | 0.87 | 0.04 | 7.81 |
| Ideal solar efficiency of a 2 µm film (%) | 1.45 | 1.40 | 1.38 | 0.09 | 11.81 |
| Solar limit of a perfect absorber with the same gap (%) | 1.80 | 1.80 | 1.71 | 0.08 | 14.55 |
| Reflectance at 589 nm (%) | 8.15 | 8.15 | 8.13 | 0.02 | 9.66 |

The error bar of HSE06's gaps is the 0.0149 eV between its two meshes, and covers the mesh alone.

#### Limits

The shift rests on HSE06. Another hybrid can give another gap, which the error bars don't cover.

The exciton's radius is too small for the hydrogen model, so its binding is only a rough size.

Local fields differ between the axes, so they can change the birefringence by far more than its error bar here. A self-consistent response to a field includes them, and this spectrum doesn't.

HSE06's gap may not have fully settled, since a run with more cycles gives a slightly different one. The error bars don't cover that.



Further known sources of error: the limited number of empty bands; the electrons' incomplete convergence.

## Carrier masses of Ti2Sn3S7O28 (S9)

The bands are VASP's, in r²SCAN, with a Hubbard U where the polymorph has one.

The values are those of state S9, which stands for the polymorph.

### The bands

The cell, in Å, is the one relaxed in r²SCAN+rVV10, with 40 atoms. Tensors below are in its Cartesian frame, directions in square brackets are the nearest short multiples of its vectors, within 8°, and k-points are fractions of its reciprocal vectors.

```
    4.9299     0.0222    -0.0145
    0.8979     9.4284    -0.0195
    1.7947     2.7643    11.8102
```

The density was found in r²SCAN without spin–orbit coupling, in VASP, with plane waves to 500 eV on a 5×3×3 mesh. rVV10, which serves the forces, is left out.

VASP printed these iterations, with the energy, its change and the residuals:

```
       N       E                     dE             d eps       ncg     rms          rms(c)
DAV:   1    -0.396641522854E+03   -0.39664E+03   -0.74559E+00 15264   0.387E+01    0.516E+00
DAV:   2    -0.396218342530E+03    0.42318E+00   -0.17700E+00 15560   0.197E+01    0.328E+00
DAV:   3    -0.396122466277E+03    0.95876E-01   -0.33214E-01 15824   0.789E+00    0.191E+00
DAV:   4    -0.396126990560E+03   -0.45243E-02   -0.15004E-01 16008   0.426E+00    0.769E-01
DAV:   5    -0.396127765221E+03   -0.77466E-03   -0.37900E-02 15936   0.228E+00    0.428E-01
DAV:   6    -0.396127958747E+03   -0.19353E-03   -0.88822E-03 15912   0.120E+00    0.157E-01
DAV:   7    -0.396128110782E+03   -0.15204E-03   -0.27699E-03 13536   0.531E-01    0.110E-01
DAV:   8    -0.396128131130E+03   -0.20348E-04   -0.78748E-04 10872   0.364E-01    0.477E-02
DAV:   9    -0.396128126733E+03    0.43966E-05   -0.44766E-04  9184   0.203E-01    0.136E-02
DAV:  10    -0.396128142670E+03   -0.15937E-04   -0.85678E-05  6912   0.157E-01    0.859E-03
DAV:  11    -0.396128135462E+03    0.72081E-05   -0.45988E-05  6624   0.114E-01
   1 F= -.39612814E+03 E0= -.39612814E+03  d E =-.631077E-51
```

Transport needs the bands' slopes within a few kT of each edge, which a uniform mesh smooths over where a valley is narrow. So the levels were found on an 8×6×4 mesh. No band bends sharply enough near an edge to need a finer spacing there. The mesh has 100 distinct k-points. 9 valence and 5 conduction bands come within 1.2 eV of the edges, and BoltzTraP2 fitted each by a Fourier series that reaches 102 Å in real space. The density, the levels and the fit took 4770 s on 16 CPUs (Intel Xeon).

These are the levels in eV that VASP returned at those k-points, beginning with the nearest to either edge. V1 is the highest valence level and C1 the lowest conduction level.

| k | V3 | V2 | V1 | C1 | C2 | C3 |
| --- | --- | --- | --- | --- | --- | --- |
| (0, 0.5, 0.5) | 1.2717 | 1.7885 | 1.9668 | 4.3397 | 4.8509 | 4.8904 |
| (0, 0.5, 0) | 1.2723 | 1.8303 | 1.9362 | 4.3393 | 4.8628 | 4.9145 |
| (0, 0.5, 0.25) | 1.2719 | 1.8074 | 1.9536 | 4.3395 | 4.8570 | 4.8990 |
| (0, 0.333, 0) | 1.2561 | 1.8183 | 1.9221 | 4.3433 | 4.8575 | 4.9150 |
| (0, 0.333, 0.25) | 1.2556 | 1.7905 | 1.9438 | 4.3434 | 4.8446 | 4.9050 |
| (0, 0.333, −0.25) | 1.2562 | 1.8082 | 1.9293 | 4.3435 | 4.8589 | 4.9027 |
| (0, 0.333, 0.5) | 1.2557 | 1.7827 | 1.9484 | 4.3436 | 4.8452 | 4.8979 |
| (0, 0.167, 0) | 1.2214 | 1.7922 | 1.8955 | 4.3509 | 4.8478 | 4.9161 |
| (0, 0.167, 0.25) | 1.2224 | 1.7714 | 1.9121 | 4.3510 | 4.8362 | 4.9123 |
| (0, 0.167, −0.25) | 1.2245 | 1.7917 | 1.8950 | 4.3510 | 4.8486 | 4.9133 |
| (0, 0.167, 0.5) | 1.2260 | 1.7715 | 1.9108 | 4.3512 | 4.8371 | 4.9109 |
| (0, 0, 0) | 1.2065 | 1.7781 | 1.8830 | 4.3545 | 4.8431 | 4.9168 |
| (0, 0, 0.25) | 1.2114 | 1.7712 | 1.8882 | 4.3548 | 4.8383 | 4.9173 |
| (0, 0, 0.5) | 1.2170 | 1.7664 | 1.8914 | 4.3550 | 4.8340 | 4.9180 |
| (0.125, 0.5, 0.5) | 1.2628 | 1.7796 | 1.9394 | 4.3786 | 4.8320 | 4.8788 |
| (0.125, 0.5, 0.25) | 1.2628 | 1.7872 | 1.9387 | 4.3784 | 4.8333 | 4.8944 |
| (0.125, 0.333, 0.25) | 1.2473 | 1.7744 | 1.9277 | 4.3811 | 4.8180 | 4.8990 |
| (0.125, 0.5, 0) | 1.2633 | 1.8187 | 1.9110 | 4.3784 | 4.8275 | 4.9267 |
| (0.125, 0.5, −0.25) | 1.2635 | 1.8091 | 1.9139 | 4.3786 | 4.8252 | 4.8994 |
| (0.125, −0.333, 0.5) | 1.2465 | 1.7733 | 1.9263 | 4.3837 | 4.8393 | 4.8911 |
| (0.125, 0.333, 0) | 1.2481 | 1.7987 | 1.9070 | 4.3813 | 4.8184 | 4.9284 |
| (0.125, 0.333, 0.5) | 1.2483 | 1.7800 | 1.9172 | 4.3813 | 4.8187 | 4.8837 |
| (0.125, 0.333, −0.25) | 1.2490 | 1.8099 | 1.8910 | 4.3814 | 4.8190 | 4.8998 |
| (0.125, −0.333, 0) | 1.2473 | 1.8213 | 1.8884 | 4.3834 | 4.8403 | 4.9136 |
| (0.125, −0.333, 0.25) | 1.2469 | 1.7941 | 1.9132 | 4.3834 | 4.8468 | 4.8974 |
| (0.125, −0.333, −0.25) | 1.2469 | 1.7915 | 1.9103 | 4.3837 | 4.8331 | 4.9040 |
| (0.125, 0.167, 0.25) | 1.2150 | 1.7663 | 1.8933 | 4.3890 | 4.8151 | 4.9052 |
| (0.125, 0.167, 0) | 1.2143 | 1.7776 | 1.8837 | 4.3891 | 4.8194 | 4.9230 |
| (0.125, 0.167, 0.5) | 1.2193 | 1.7763 | 1.8791 | 4.3891 | 4.8156 | 4.8942 |
| (0.125, 0.167, −0.25) | 1.2180 | 1.7918 | 1.8658 | 4.3891 | 4.8201 | 4.9030 |
| (0.125, −0.167, 0) | 1.2119 | 1.7976 | 1.8671 | 4.3913 | 4.8441 | 4.9034 |
| (0.125, −0.167, 0.25) | 1.2146 | 1.7900 | 1.8745 | 4.3914 | 4.8422 | 4.9100 |
| (0.125, −0.167, −0.25) | 1.2123 | 1.7705 | 1.8873 | 4.3915 | 4.8342 | 4.9122 |
| (0.125, −0.167, 0.5) | 1.2156 | 1.7669 | 1.8906 | 4.3916 | 4.8331 | 4.9184 |
| (0.125, 0, 0) | 1.1954 | 1.7744 | 1.8659 | 4.3940 | 4.8314 | 4.9111 |
| (0.125, 0, 0.25) | 1.2005 | 1.7739 | 1.8663 | 4.3940 | 4.8264 | 4.9111 |
| (0.125, 0, −0.25) | 1.2006 | 1.7694 | 1.8662 | 4.3941 | 4.8275 | 4.9087 |
| (0.125, 0, 0.5) | 1.2064 | 1.7696 | 1.8655 | 4.3942 | 4.8227 | 4.9089 |
| (0.25, 0.5, 0.25) | 1.2401 | 1.7424 | 1.8836 | 4.4474 | 4.7706 | 4.9020 |
| (0.25, 0.333, 0.25) | 1.2255 | 1.7316 | 1.8760 | 4.4500 | 4.7685 | 4.9029 |
| (0.25, 0.5, 0.5) | 1.2392 | 1.7498 | 1.8713 | 4.4468 | 4.7727 | 4.8797 |
| (0.25, −0.333, 0.25) | 1.2254 | 1.7553 | 1.8629 | 4.4525 | 4.7795 | 4.8970 |
| (0.25, −0.333, 0.5) | 1.2237 | 1.7502 | 1.8619 | 4.4522 | 4.7789 | 4.8859 |
| (0.25, 0.333, 0) | 1.2267 | 1.7506 | 1.8593 | 4.4504 | 4.7644 | 4.9062 |
| (0.25, 0.5, −0.25) | 1.2409 | 1.7892 | 1.8352 | 4.4472 | 4.7669 | 4.8835 |
| (0.25, 0.5, 0) | 1.2414 | 1.7723 | 1.8571 | 4.4477 | 4.7652 | 4.9061 |
| (0.25, 0.333, 0.5) | 1.2258 | 1.7504 | 1.8525 | 4.4496 | 4.7698 | 4.8786 |
| (0.25, 0.333, −0.25) | 1.2273 | 1.7868 | 1.8185 | 4.4499 | 4.7655 | 4.8815 |
| (0.25, −0.333, −0.25) | 1.2249 | 1.7810 | 1.8347 | 4.4526 | 4.7748 | 4.8881 |
| (0.25, −0.333, 0) | 1.2264 | 1.7910 | 1.8310 | 4.4529 | 4.7757 | 4.8993 |
| (0.25, 0.167, 0.25) | 1.1926 | 1.7322 | 1.8489 | 4.4578 | 4.7753 | 4.8993 |
| (0.25, 0.167, 0.5) | 1.1958 | 1.7551 | 1.8199 | 4.4576 | 4.7732 | 4.8826 |
| (0.25, 0.167, −0.25) | 1.1956 | 1.7745 | 1.8025 | 4.4578 | 4.7719 | 4.8829 |
| (0.25, 0.167, 0) | 1.1928 | 1.7398 | 1.8429 | 4.4580 | 4.7740 | 4.8997 |
| (0.25, −0.167, 0.5) | 1.1950 | 1.7495 | 1.8341 | 4.4602 | 4.7822 | 4.8917 |
| (0.25, −0.167, 0.25) | 1.1950 | 1.7580 | 1.8331 | 4.4603 | 4.7877 | 4.8915 |
| (0.25, −0.167, −0.25) | 1.1925 | 1.7636 | 1.8231 | 4.4605 | 4.7813 | 4.8911 |
| (0.25, −0.167, 0) | 1.1928 | 1.7765 | 1.8175 | 4.4606 | 4.7867 | 4.8909 |
| (0.25, 0, 0.25) | 1.1772 | 1.7449 | 1.8272 | 4.4629 | 4.7855 | 4.8929 |
| (0.25, 0, 0) | 1.1727 | 1.7482 | 1.8261 | 4.4630 | 4.7859 | 4.8913 |
| (0.25, 0, 0.5) | 1.1824 | 1.7537 | 1.8110 | 4.4630 | 4.7795 | 4.8892 |
| (0.25, 0, −0.25) | 1.1773 | 1.7582 | 1.8088 | 4.4631 | 4.7800 | 4.8876 |
| (0.375, 0.5, −0.25) | 1.2226 | 1.7190 | 1.7882 | 4.4790 | 4.7181 | 4.8747 |
| (0.375, 0.5, 0.5) | 1.2217 | 1.6975 | 1.8056 | 4.4795 | 4.7197 | 4.8841 |
| (0.375, 0.5, 0) | 1.2235 | 1.7023 | 1.8080 | 4.4800 | 4.7171 | 4.8825 |
| (0.375, 0.5, 0.25) | 1.2225 | 1.6858 | 1.8203 | 4.4803 | 4.7186 | 4.8931 |
| (0.5, 0.5, 0) | 1.2200 | 1.6682 | 1.7854 | 4.4823 | 4.6997 | 4.8733 |
| (0.5, 0.5, 0.25) | 1.2199 | 1.6670 | 1.7826 | 4.4825 | 4.6992 | 4.8799 |
| (0.5, 0.5, 0.5) | 1.2197 | 1.6655 | 1.7802 | 4.4828 | 4.6989 | 4.8865 |
| (0.375, 0.333, −0.25) | 1.2087 | 1.7085 | 1.7843 | 4.4829 | 4.7186 | 4.8733 |
| (0.375, 0.333, 0.5) | 1.2081 | 1.6933 | 1.7965 | 4.4832 | 4.7205 | 4.8830 |
| (0.375, 0.333, 0) | 1.2086 | 1.6902 | 1.8070 | 4.4833 | 4.7204 | 4.8802 |
| (0.375, 0.333, 0.25) | 1.2081 | 1.6796 | 1.8148 | 4.4837 | 4.7224 | 4.8912 |
| (0.375, −0.333, −0.25) | 1.2080 | 1.7276 | 1.7790 | 4.4849 | 4.7208 | 4.8777 |
| (0.375, −0.333, 0.5) | 1.2075 | 1.7034 | 1.7974 | 4.4850 | 4.7209 | 4.8830 |
| (0.375, −0.333, 0) | 1.2092 | 1.7155 | 1.7952 | 4.4859 | 4.7200 | 4.8834 |
| (0.375, −0.333, 0.25) | 1.2087 | 1.6961 | 1.8087 | 4.4860 | 4.7201 | 4.8893 |
| (0.5, 0.333, 0.25) | 1.2056 | 1.6710 | 1.7755 | 4.4875 | 4.7020 | 4.8786 |
| (0.5, 0.333, 0) | 1.2054 | 1.6707 | 1.7795 | 4.4876 | 4.7012 | 4.8740 |
| (0.5, 0.333, 0.5) | 1.2058 | 1.6672 | 1.7733 | 4.4880 | 4.6992 | 4.8844 |
| (0.5, 0.333, −0.25) | 1.2057 | 1.6673 | 1.7770 | 4.4881 | 4.6983 | 4.8799 |
| (0.375, 0.167, −0.25) | 1.1766 | 1.7035 | 1.7734 | 4.4922 | 4.7221 | 4.8747 |
| (0.375, 0.167, 0) | 1.1747 | 1.6889 | 1.7953 | 4.4923 | 4.7274 | 4.8782 |
| (0.375, 0.167, 0.25) | 1.1748 | 1.6832 | 1.7978 | 4.4923 | 4.7287 | 4.8847 |
| (0.375, 0.167, 0.5) | 1.1768 | 1.6951 | 1.7784 | 4.4923 | 4.7233 | 4.8809 |
| (0.375, −0.167, 0.5) | 1.1772 | 1.7027 | 1.7817 | 4.4941 | 4.7241 | 4.8804 |
| (0.375, −0.167, −0.25) | 1.1761 | 1.7190 | 1.7716 | 4.4942 | 4.7242 | 4.8792 |
| (0.375, −0.167, 0.25) | 1.1763 | 1.6989 | 1.7924 | 4.4947 | 4.7265 | 4.8829 |
| (0.375, −0.167, 0) | 1.1754 | 1.7129 | 1.7845 | 4.4949 | 4.7267 | 4.8815 |
| (0.375, 0, 0.5) | 1.1599 | 1.6982 | 1.7721 | 4.4975 | 4.7256 | 4.8792 |
| (0.375, 0, 0.25) | 1.1552 | 1.6921 | 1.7869 | 4.4976 | 4.7313 | 4.8801 |
| (0.5, 0.167, 0.25) | 1.1718 | 1.6737 | 1.7637 | 4.4976 | 4.7047 | 4.8766 |
| (0.375, 0, −0.25) | 1.1577 | 1.7058 | 1.7697 | 4.4978 | 4.7252 | 4.8777 |
| (0.375, 0, 0) | 1.1535 | 1.6982 | 1.7858 | 4.4979 | 4.7309 | 4.8786 |
| (0.5, 0.167, 0.5) | 1.1730 | 1.6695 | 1.7601 | 4.4980 | 4.7008 | 4.8795 |
| (0.5, 0.167, 0) | 1.1702 | 1.6738 | 1.7690 | 4.4981 | 4.7048 | 4.8751 |
| (0.5, 0.167, −0.25) | 1.1715 | 1.6698 | 1.7653 | 4.4983 | 4.7008 | 4.8782 |
| (0.5, 0, 0.5) | 1.1508 | 1.6697 | 1.7540 | 4.5026 | 4.7021 | 4.8768 |
| (0.5, 0, 0.25) | 1.1486 | 1.6720 | 1.7595 | 4.5028 | 4.7045 | 4.8762 |
| (0.5, 0, 0) | 1.1464 | 1.6741 | 1.7649 | 4.5030 | 4.7068 | 4.8756 |

BoltzTraP2 returned 1.9667 eV for the valence band's top and 4.3393 eV for the conduction band's bottom. Their difference is a gap of 2.373 eV, against 2.399 eV in the run that relaxed the cell, which had rVV10 and other settings. A semilocal gap is too narrow, and a hybrid functional widens it by mixing in exact exchange. In separate runs in our DFT code, the dielectric-dependent hybrid of r²SCAN made this state's gap 2.482 eV wider than r²SCAN did, so for transport the two sides were moved that much further apart. That matters only for carriers that heat excites across it, and leaves the masses as they are.

A series can swing between its points, so 28 further k-points beside the edges were calculated and kept out of the fit:

| k | V1 calculated | V1 fitted | C1 calculated | C1 fitted |
| --- | --- | --- | --- | --- |
| (−0.004, 0.341, 0.018) | 1.9240 | 1.9237 | 4.3430 | 4.3431 |
| (0.02, 0.315, 0.013) | 1.9210 | 1.9208 | 4.3449 | 4.3450 |
| (0.012, 0.381, −0.048) | 1.9273 | 1.9279 | 4.3418 | 4.3418 |
| (0.051, 0.295, −0.088) | 1.9100 | 1.9113 | 4.3516 | 4.3517 |
| (−0.004, 0.341, 0.268) | 1.9459 | 1.9461 | 4.3432 | 4.3432 |
| (0.02, 0.315, 0.263) | 1.9421 | 1.9422 | 4.3450 | 4.3451 |
| (0.012, 0.381, 0.202) | 1.9466 | 1.9460 | 4.3418 | 4.3419 |
| (0.051, 0.295, 0.162) | 1.9305 | 1.9297 | 4.3515 | 4.3516 |
| (−0.004, 0.341, −0.482) | 1.9493 | 1.9491 | 4.3434 | 4.3434 |
| (0.02, 0.315, −0.487) | 1.9422 | 1.9421 | 4.3452 | 4.3453 |
| (0.012, 0.381, 0.452) | 1.9574 | 1.9577 | 4.3421 | 4.3421 |
| (0.051, 0.295, 0.412) | 1.9375 | 1.9382 | 4.3517 | 4.3518 |
| (−0.004, −0.493, 0.018) | 1.9362 | 1.9362 | 4.3393 | 4.3393 |
| (0.02, 0.481, 0.013) | 1.9359 | 1.9359 | 4.3404 | 4.3404 |
| (0.012, −0.453, −0.048) | 1.9358 | 1.9356 | 4.3401 | 4.3401 |
| (0.051, 0.462, −0.088) | 1.9300 | 1.9309 | 4.3466 | 4.3468 |
| (−0.004, −0.493, 0.268) | 1.9545 | 1.9545 | 4.3396 | 4.3396 |
| (0.02, 0.481, 0.263) | 1.9565 | 1.9565 | 4.3406 | 4.3406 |
| (0.012, −0.453, 0.202) | 1.9462 | 1.9460 | 4.3403 | 4.3403 |
| (0.051, 0.462, 0.162) | 1.9465 | 1.9456 | 4.3466 | 4.3467 |
| (−0.004, −0.493, −0.482) | 1.9667 | 1.9667 | 4.3398 | 4.3397 |
| (0.02, 0.481, −0.487) | 1.9655 | 1.9656 | 4.3408 | 4.3408 |
| (0.012, −0.453, 0.452) | 1.9643 | 1.9643 | 4.3405 | 4.3405 |
| (0.051, 0.462, 0.412) | 1.9617 | 1.9622 | 4.3469 | 4.3470 |
| (0.121, −0.493, −0.482) | 1.9400 | 1.9399 | 4.3767 | 4.3767 |
| (0.145, 0.481, −0.487) | 1.9287 | 1.9282 | 4.3894 | 4.3894 |
| (0.137, −0.453, 0.452) | 1.9360 | 1.9364 | 4.3860 | 4.3860 |
| (0.176, 0.462, 0.412) | 1.9192 | 1.9199 | 4.4076 | 4.4076 |

Over all the bands, weighted by how near each level is to its edge, the root mean square miss is 0.4 meV. The series doesn't overshoot the calculated edges.

### Valleys and band edges

A valley is a minimum of a band's distance from the gap. Minima with a barrier of under 15 meV between them count as one valley, which is placed at a point of symmetry if it holds one, and its depth is that of its lowest point. These lie within 0.3 eV of their edge. Copies are those that symmetry makes, less any that are joined in that way, and more copies or bands hold more carriers at the same energy.

| Carriers | k | Depth (eV) | Copies | Bands |
| --- | --- | --- | --- | --- |
| holes | (0, 0.5, 0.5) | 0.000 | 1 | 1 |
| holes | (0, 0.5, 0) | 0.137 | 1 | 1 |
| electrons | (0, 0.5, 0) | 0.000 | 1 | 1 |

The highest valence band is 0.21 eV wide among the calculated points, and the lowest conduction band 0.16 eV.

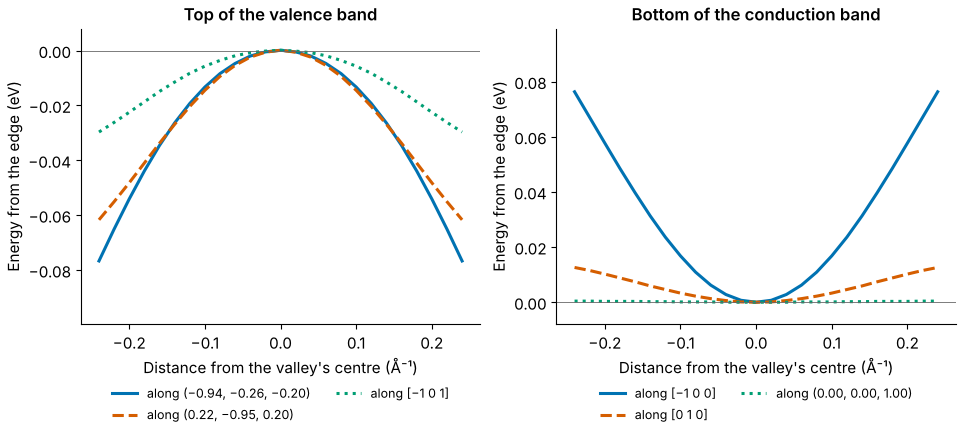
The interpolated bands of Ti2Sn3S7O28 (S9) near each edge, in r²SCAN, along the three principal axes of that side's conductivity. Thick lines are the band at the edge, and thin ones any of the next three that come into view. The two panels have their own scales.

The band at the holes' edge, in eV from that edge, through k = (0, 0.5, 0.5):

| Distance (Å⁻¹) | Along (−0.94, −0.26, −0.20) | Along (0.22, −0.95, 0.20) | Along [−1 0 1] |
| --- | --- | --- | --- |
| −0.24 | −0.0767 | −0.0617 | −0.0297 |
| −0.22 | −0.0651 | −0.0551 | −0.0262 |
| −0.20 | −0.0541 | −0.0482 | −0.0225 |
| −0.18 | −0.0439 | −0.0410 | −0.0187 |
| −0.16 | −0.0346 | −0.0338 | −0.0149 |
| −0.14 | −0.0264 | −0.0269 | −0.0115 |
| −0.12 | −0.0193 | −0.0204 | −0.0083 |
| −0.10 | −0.0133 | −0.0145 | −0.0057 |
| −0.08 | −0.0084 | −0.0094 | −0.0036 |
| −0.06 | −0.0047 | −0.0054 | −0.0019 |
| −0.04 | −0.0020 | −0.0024 | −0.0008 |
| −0.02 | −0.0005 | −0.0006 | −0.0002 |
| 0.00 | 0.0001 | 0.0001 | 0.0001 |
| 0.02 | −0.0005 | −0.0006 | −0.0002 |
| 0.04 | −0.0020 | −0.0024 | −0.0008 |
| 0.06 | −0.0047 | −0.0054 | −0.0019 |
| 0.08 | −0.0084 | −0.0094 | −0.0036 |
| 0.10 | −0.0133 | −0.0145 | −0.0057 |
| 0.12 | −0.0193 | −0.0204 | −0.0083 |
| 0.14 | −0.0264 | −0.0269 | −0.0115 |
| 0.16 | −0.0346 | −0.0338 | −0.0149 |
| 0.18 | −0.0439 | −0.0410 | −0.0187 |
| 0.20 | −0.0541 | −0.0482 | −0.0225 |
| 0.22 | −0.0651 | −0.0551 | −0.0262 |
| 0.24 | −0.0767 | −0.0617 | −0.0297 |

Its rise is its mean move away from the gap at ±0.04 Å⁻¹, and a parabola has m/mₑ = 3.81 eV Å² × k² over that rise. These masses are the fitted series' at this one point, and the next section's average over all the warm carriers.

| Along | Rise (meV) | Mass (mₑ) |
| --- | --- | --- |
| (−0.94, −0.26, −0.20) | 2.10 | 2.9 |
| (0.22, −0.95, 0.20) | 2.50 | 2.4 |
| [−1 0 1] | 0.90 | 6.8 |

The band at the electrons' edge, in eV from that edge, through k = (0, 0.5, 0):

| Distance (Å⁻¹) | Along [−1 0 0] | Along [0 1 0] | Along (0.00, 0.00, 1.00) |
| --- | --- | --- | --- |
| −0.24 | 0.0763 | 0.0126 | 0.0004 |
| −0.22 | 0.0670 | 0.0115 | 0.0004 |
| −0.20 | 0.0577 | 0.0102 | 0.0003 |
| −0.18 | 0.0485 | 0.0088 | 0.0003 |
| −0.16 | 0.0397 | 0.0074 | 0.0003 |
| −0.14 | 0.0313 | 0.0059 | 0.0002 |
| −0.12 | 0.0236 | 0.0046 | 0.0002 |
| −0.10 | 0.0168 | 0.0033 | 0.0001 |
| −0.08 | 0.0109 | 0.0022 | 0.0001 |
| −0.06 | 0.0062 | 0.0013 | 0.0001 |
| −0.04 | 0.0028 | 0.0006 | 0.0000 |
| −0.02 | 0.0007 | 0.0001 | 0.0000 |
| 0.00 | 0.0000 | 0.0000 | 0.0000 |
| 0.02 | 0.0007 | 0.0001 | 0.0000 |
| 0.04 | 0.0028 | 0.0006 | 0.0000 |
| 0.06 | 0.0062 | 0.0013 | 0.0001 |
| 0.08 | 0.0109 | 0.0022 | 0.0001 |
| 0.10 | 0.0168 | 0.0033 | 0.0001 |
| 0.12 | 0.0236 | 0.0046 | 0.0002 |
| 0.14 | 0.0313 | 0.0059 | 0.0002 |
| 0.16 | 0.0397 | 0.0074 | 0.0003 |
| 0.18 | 0.0485 | 0.0088 | 0.0003 |
| 0.20 | 0.0577 | 0.0102 | 0.0003 |
| 0.22 | 0.0670 | 0.0115 | 0.0004 |
| 0.24 | 0.0763 | 0.0126 | 0.0004 |

Its rises and masses are found in the same way.

| Along | Rise (meV) | Mass (mₑ) |
| --- | --- | --- |
| [−1 0 0] | 2.80 | 2.2 |
| [0 1 0] | 0.60 | 10 |
| (0.00, 0.00, 1.00) | 0.00 | flat |

### Effective masses

The mass that counts for conduction averages over every valley and band that the carriers occupy. With one time τ between collisions, σ = ne²τ/m, so the calculated σ/τ and n give the tensor 1/m without any knowledge of τ.

For holes at 300 K, BoltzTraP2 returned these densities and conductivities, with σ/τ in 10¹⁶ S/(m s):

| Fermi level into the band (eV) | Holes per cm³ | xx | xy | xz | yy | yz | zz |
| --- | --- | --- | --- | --- | --- | --- | --- |
| −0.250 | 1.37×10¹⁶ | 0.0093 | 0.0007 | 0.0015 | 0.0078 | −0.0005 | 0.0034 |
| −0.230 | 2.96×10¹⁶ | 0.0202 | 0.0015 | 0.0033 | 0.0168 | −0.0012 | 0.0074 |
| −0.210 | 6.41×10¹⁶ | 0.0438 | 0.0032 | 0.0072 | 0.0365 | −0.0025 | 0.0160 |
| −0.190 | 1.39×10¹⁷ | 0.0950 | 0.0070 | 0.0156 | 0.0791 | −0.0055 | 0.0348 |
| −0.170 | 3.01×10¹⁷ | 0.2059 | 0.0153 | 0.0338 | 0.1715 | −0.0118 | 0.0753 |
| −0.150 | 6.53×10¹⁷ | 0.4461 | 0.0330 | 0.0731 | 0.3714 | −0.0256 | 0.1631 |
| −0.130 | 1.41×10¹⁸ | 0.9658 | 0.0715 | 0.1582 | 0.8036 | −0.0553 | 0.3530 |
| −0.110 | 3.06×10¹⁸ | 2.0873 | 0.1546 | 0.3413 | 1.7355 | −0.1194 | 0.7620 |
| −0.090 | 6.59×10¹⁸ | 4.4963 | 0.3332 | 0.7329 | 3.7317 | −0.2562 | 1.6373 |
| −0.070 | 1.41×10¹⁹ | 9.6174 | 0.7131 | 1.5573 | 7.9511 | −0.5437 | 3.4836 |
| −0.050 | 2.99×10¹⁹ | 20.2749 | 1.5049 | 3.2378 | 16.6264 | −1.1277 | 7.2638 |
| −0.030 | 6.18×10¹⁹ | 41.5568 | 3.0882 | 6.4559 | 33.5176 | −2.2376 | 14.5679 |

Between those rows, the 1.0×10¹⁷ holes per cm³ of a net doping of 10¹⁷ have this σ/τ, in the same unit:

```
    0.068363     0.005063     0.011208
    0.005063     0.056926    -0.003922
    0.011208    -0.003922     0.025009
```

Dividing by ne²/mₑ = 0.2818, also in that unit, gives 1/m in 1/mₑ:

```
    0.24260     0.01797     0.03977
    0.01797     0.20201    -0.01392
    0.03977    -0.01392     0.08875
```

Its principal masses are 3.9 along (0.94, 0.26, 0.20), 5.0 along (−0.22, 0.95, −0.20) and 13 along [−1 0 1]. The conductivity mass of grains side by side is their harmonic mean, 5.62 mₑ. The Fermi level lies 0.199 eV from the edge, inside the gap, where one parabolic band of free electrons would hold 1.16×10¹⁶ per cm³. The density-of-states mass is therefore (1.00×10¹⁷/1.16×10¹⁶)^(2/3) = 4.20 mₑ.

With four different tenths of the k-points left out of the fit, though never the two at the edges, the conductivity mass is 5.666, 5.630, 5.629 and 5.607. Its largest change, 0.041 mₑ, is taken as the error from the sampling.

For electrons at 300 K, BoltzTraP2 returned these densities and conductivities, with σ/τ in 10¹⁶ S/(m s):

| Fermi level into the band (eV) | Electrons per cm³ | xx | xy | xz | yy | yz | zz |
| --- | --- | --- | --- | --- | --- | --- | --- |
| −0.270 | 1.46×10¹⁶ | 0.0141 | 0.0002 | 0.0000 | 0.0006 | 0.0000 | 0.0000 |
| −0.250 | 3.17×10¹⁶ | 0.0306 | 0.0004 | −0.0001 | 0.0012 | 0.0000 | 0.0000 |
| −0.230 | 6.87×10¹⁶ | 0.0664 | 0.0008 | −0.0002 | 0.0026 | 0.0000 | 0.0000 |
| −0.210 | 1.49×10¹⁷ | 0.1439 | 0.0018 | −0.0004 | 0.0056 | 0.0000 | 0.0000 |
| −0.190 | 3.23×10¹⁷ | 0.3118 | 0.0039 | −0.0009 | 0.0122 | 0.0000 | 0.0000 |
| −0.170 | 7.00×10¹⁷ | 0.6756 | 0.0085 | −0.0020 | 0.0265 | −0.0001 | 0.0000 |
| −0.150 | 1.52×10¹⁸ | 1.4630 | 0.0183 | −0.0043 | 0.0574 | −0.0001 | 0.0001 |
| −0.130 | 3.28×10¹⁸ | 3.1643 | 0.0396 | −0.0094 | 0.1239 | −0.0003 | 0.0001 |
| −0.110 | 7.08×10¹⁸ | 6.8265 | 0.0852 | −0.0202 | 0.2666 | −0.0007 | 0.0003 |
| −0.090 | 1.52×10¹⁹ | 14.6471 | 0.1819 | −0.0433 | 0.5684 | −0.0014 | 0.0006 |
| −0.070 | 3.24×10¹⁹ | 31.0676 | 0.3819 | −0.0918 | 1.1900 | −0.0029 | 0.0013 |
| −0.050 | 6.76×10¹⁹ | 64.3655 | 0.7743 | −0.1902 | 2.4000 | −0.0059 | 0.0027 |

Between those rows, the 1.0×10¹⁷ electrons per cm³ of a net doping of 10¹⁷ have this σ/τ, in the same unit:

```
    0.096583     0.001211    -0.000286
    0.001211     0.003792    -0.000009
   -0.000286    -0.000009     0.000004
```

Dividing by ne²/mₑ = 0.2818, also in that unit, gives 1/m in 1/mₑ:

```
    0.34274     0.00430    -0.00101
    0.00430     0.01346    -0.00003
   -0.00101    -0.00003     0.00001
```

Its principal masses are 2.9 along [1 0 0], over 30 along [0 1 0] and over 30 along (0.00, 0.00, 1.00). The conductivity mass of grains side by side is their harmonic mean, 8.42 mₑ. The Fermi level lies 0.220 eV from the edge, inside the gap, where one parabolic band of free electrons would hold 5.00×10¹⁵ per cm³. The density-of-states mass is therefore (1.00×10¹⁷/5.00×10¹⁵)^(2/3) = 7.37 mₑ.

With four different tenths of the k-points left out of the fit, though never the two at the edges, the conductivity mass is 8.421, 8.426, 8.425 and 8.424. Its largest change, 0.0040 mₑ, is taken as the error from the sampling. BoltzTraP2's four fits and sums, for both carriers, took 17 s on 4 CPUs (AMD EPYC).

Hotter carriers reach further from the edge, where a band is no longer a parabola and other valleys begin:

| Carriers | T (K) | Lightest | Middle | Heaviest | Conductivity mass | Density-of-states mass |
| --- | --- | --- | --- | --- | --- | --- |
| holes | 300 | 3.90 | 4.98 | 13.1 | 5.62 | 4.20 |
| holes | 600 | 6.03 | 10.6 | 22.2 | 9.85 | 4.41 |
| holes | 900 | 8.69 | 18.4 | over 30 | 15.0 | 4.39 |
| electrons | 300 | 2.92 | over 30 | over 30 | 8.42 | 7.37 |
| electrons | 600 | 4.48 | over 30 | over 30 | 13.0 | 5.58 |
| electrons | 900 | 6.56 | over 30 | over 30 | 19.1 | 4.71 |

### The undoped crystal

A band holds carriers as N = 2(m kT/2πħ²)^(3/2) levels at its edge would, with m the density-of-states mass above. Heat then excites nᵢ = √(N_c N_v) exp(−E_g/2kT) of each kind. The gap is 2.373 + 2.482 = 4.855 eV, with the correction from the dielectric-dependent hybrid of r²SCAN, and is kept at its value for atoms at rest. Hybrids differ in how much exact exchange they mix in, and so in the gap. In the calculation of this polymorph's optics, HSE06 widens it by 3.383 − 2.398 = 0.985 eV. That would multiply nᵢ at 300 K by exp((2.482 − 0.985) eV/2kT), which is about 3.8×10¹², and shows how uncertain nᵢ is.

| T (K) | N_c (per cm³) | N_v (per cm³) | E_g/2kT | nᵢ (per cm³) | Fermi level above the valence top (eV) |
| --- | --- | --- | --- | --- | --- |
| 300 | 5.02×10²⁰ | 2.16×10²⁰ | 93.89 | 5.51×10⁻²¹ | 2.416 |
| 600 | 9.34×10²⁰ | 6.57×10²⁰ | 46.95 | 3.20 | 2.418 |
| 900 | 1.33×10²¹ | 1.20×10²¹ | 31.30 | 3.23×10⁷ | 2.423 |

### Limits

A mass's error bar is its largest change when a tenth of the k-points is left out of the fit. That covers the sampling alone, and not the functional or the model. No Boltzmann mobility is given for holes. The holes' conductivity mass is over 3 electron masses, so they would go only about an atomic spacing between collisions, and band transport doesn't describe them. No Boltzmann mobility is given for electrons. The electrons' conductivity mass is over 3 electron masses, so they would go only about an atomic spacing between collisions, and band transport doesn't describe them. Whether the crystal can be doped is a question for its defects.

## Thermoelectric transport in Ti2Sn3S7O28 (S9)

The bands are VASP's, in r²SCAN, with a Hubbard U where the polymorph has one.

The values are those of state S9, which stands for the polymorph. The bands, and any rates of scattering, are those of the calculation of the carriers.

### From the bands alone

The Seebeck coefficient S is the mean entropy that a carrier takes with it, over its charge. It depends on how the time between collisions changes with energy, and not on its size, so with few carriers, all of one kind, the bands nearly settle it. Rigid bands are filled to each doping. Two simple models show how much it hangs on the scattering: one time for all carriers, and a rate in proportion to the density of states, as sound waves give. σ/τ is the conductivity for each second of that one time. A mean S is tr(σS)/tr σ, in which each direction counts by its conductivity, so off-diagonal terms can put it outside the three entries shown. The second model's rate can turn the sign of S, which is that model's doing and no prediction. Where heat excites about as many carriers as the doping gives, electrons and holes cancel in S, which then hangs on the gap and on the ratio of their times.

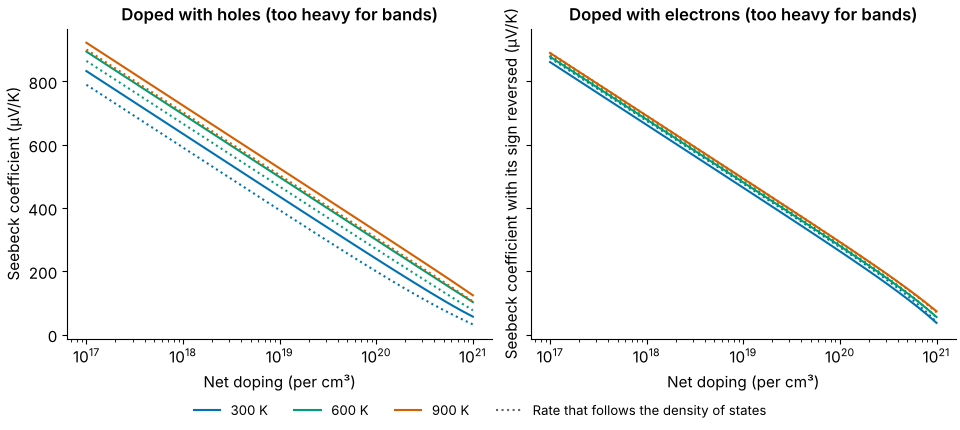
The Seebeck coefficient of Ti2Sn3S7O28 (S9) from its bands alone, for grains side by side. Solid lines give every carrier the same time between collisions, and dotted ones a rate of scattering in proportion to the density of states. Where the carriers are too heavy for bands, the values are only formal.

With holes, which are too heavy for band transport, so that these are formal values, BoltzTraP2's sums give the following, with S in μV/K:

| T (K) | Net doping per cm³ | Fermi level into the band (eV) | S xx | S yy | S zz | Mean S | Mean S in the second model | σ/τ (S/(m s)) |
| --- | --- | --- | --- | --- | --- | --- | --- | --- |
| 300 | 10¹⁷ | −0.199 | +859 | +813 | +819 | +833 | +790 | 5.01×10¹⁴ |
| 300 | 3×10¹⁷ | −0.170 | +764 | +719 | +725 | +738 | +695 | 1.50×10¹⁵ |
| 300 | 10¹⁸ | −0.139 | +661 | +615 | +621 | +634 | +591 | 5.01×10¹⁵ |
| 300 | 3×10¹⁸ | −0.110 | +566 | +520 | +526 | +540 | +497 | 1.50×10¹⁶ |
| 300 | 10¹⁹ | −0.079 | +462 | +416 | +423 | +436 | +393 | 4.98×10¹⁶ |
| 300 | 3×10¹⁹ | −0.050 | +368 | +322 | +329 | +342 | +300 | 1.48×10¹⁷ |
| 300 | 10²⁰ | −0.016 | +265 | +217 | +229 | +240 | +200 | 4.73×10¹⁷ |
| 300 | 3×10²⁰ | +0.020 | +173 | +121 | +144 | +148 | +114 | 1.27×10¹⁸ |
| 300 | 10²¹ | +0.075 | +73 | +13 | +79 | +57 | +32 | 2.91×10¹⁸ |
| 600 | 10¹⁷ | −0.454 | +911 | +866 | +902 | +894 | +865 | 2.86×10¹⁴ |
| 600 | 3×10¹⁷ | −0.398 | +816 | +771 | +807 | +800 | +770 | 8.59×10¹⁴ |
| 600 | 10¹⁸ | −0.335 | +713 | +667 | +703 | +696 | +666 | 2.86×10¹⁵ |
| 600 | 3×10¹⁸ | −0.279 | +618 | +572 | +609 | +601 | +572 | 8.58×10¹⁵ |
| 600 | 10¹⁹ | −0.216 | +514 | +469 | +505 | +498 | +468 | 2.85×10¹⁶ |
| 600 | 3×10¹⁹ | −0.159 | +419 | +374 | +411 | +403 | +374 | 8.49×10¹⁶ |
| 600 | 10²⁰ | −0.095 | +316 | +269 | +308 | +299 | +270 | 2.76×10¹⁷ |
| 600 | 3×10²⁰ | −0.033 | +220 | +173 | +216 | +205 | +177 | 7.68×10¹⁷ |
| 600 | 10²¹ | +0.047 | +115 | +66 | +120 | +103 | +77 | 1.99×10¹⁸ |
| 900 | 10¹⁷ | −0.728 | +934 | +895 | +931 | +922 | +901 | 1.88×10¹⁴ |
| 900 | 3×10¹⁷ | −0.643 | +839 | +801 | +836 | +828 | +806 | 5.65×10¹⁴ |
| 900 | 10¹⁸ | −0.550 | +736 | +697 | +733 | +724 | +702 | 1.88×10¹⁵ |
| 900 | 3×10¹⁸ | −0.465 | +641 | +602 | +638 | +629 | +608 | 5.64×10¹⁵ |
| 900 | 10¹⁹ | −0.371 | +537 | +498 | +534 | +526 | +504 | 1.88×10¹⁶ |
| 900 | 3×10¹⁹ | −0.285 | +442 | +404 | +439 | +431 | +409 | 5.60×10¹⁶ |
| 900 | 10²⁰ | −0.191 | +338 | +299 | +336 | +327 | +306 | 1.83×10¹⁷ |
| 900 | 3×10²⁰ | −0.101 | +242 | +203 | +241 | +231 | +211 | 5.19×10¹⁷ |
| 900 | 10²¹ | +0.008 | +134 | +94 | +134 | +124 | +105 | 1.43×10¹⁸ |

With four different tenths of the k-points left out of the fit, the mean S at 300 K and 10¹⁹ holes per cm³ is +436.5, +436.3, +436.0 and +435.4.

With electrons, which are too heavy for band transport, so that these are formal values, BoltzTraP2's sums give the following, with S in μV/K:

| T (K) | Net doping per cm³ | Fermi level into the band (eV) | S xx | S yy | S zz | Mean S | Mean S in the second model | σ/τ (S/(m s)) |
| --- | --- | --- | --- | --- | --- | --- | --- | --- |
| 300 | 10¹⁷ | −0.220 | −863 | −816 | −837 | −861 | −874 | 3.35×10¹⁴ |
| 300 | 3×10¹⁷ | −0.192 | −769 | −721 | −743 | −767 | −780 | 1.00×10¹⁵ |
| 300 | 10¹⁸ | −0.161 | −665 | −618 | −639 | −663 | −676 | 3.35×10¹⁵ |
| 300 | 3×10¹⁸ | −0.132 | −570 | −523 | −544 | −568 | −581 | 1.00×10¹⁶ |
| 300 | 10¹⁹ | −0.101 | −466 | −419 | −441 | −464 | −477 | 3.34×10¹⁶ |
| 300 | 3×10¹⁹ | −0.072 | −371 | −324 | −347 | −369 | −382 | 9.97×10¹⁶ |
| 300 | 10²⁰ | −0.039 | −265 | −219 | −246 | −263 | −276 | 3.27×10¹⁷ |
| 300 | 3×10²⁰ | −0.004 | −164 | −123 | −165 | −163 | −175 | 9.29×10¹⁷ |
| 300 | 10²¹ | +0.053 | −37 | −47 | −146 | −37 | −40 | 2.31×10¹⁸ |
| 600 | 10¹⁷ | −0.473 | −878 | −873 | −1137 | −878 | −882 | 2.16×10¹⁴ |
| 600 | 3×10¹⁷ | −0.416 | −784 | −778 | −1042 | −784 | −787 | 6.49×10¹⁴ |
| 600 | 10¹⁸ | −0.354 | −680 | −674 | −938 | −680 | −684 | 2.16×10¹⁵ |
| 600 | 3×10¹⁸ | −0.297 | −585 | −580 | −844 | −585 | −589 | 6.49×10¹⁵ |
| 600 | 10¹⁹ | −0.234 | −481 | −476 | −741 | −481 | −485 | 2.16×10¹⁶ |
| 600 | 3×10¹⁹ | −0.177 | −386 | −381 | −648 | −386 | −390 | 6.43×10¹⁶ |
| 600 | 10²⁰ | −0.113 | −280 | −278 | −552 | −280 | −284 | 2.09×10¹⁷ |
| 600 | 3×10²⁰ | −0.049 | −180 | −183 | −478 | −180 | −183 | 5.86×10¹⁷ |
| 600 | 10²¹ | +0.037 | −55 | −81 | −434 | −56 | −55 | 1.43×10¹⁸ |
| 900 | 10¹⁷ | −0.737 | −889 | −900 | −1350 | −890 | −890 | 1.48×10¹⁴ |
| 900 | 3×10¹⁷ | −0.651 | −795 | −805 | −1256 | −795 | −796 | 4.43×10¹⁴ |
| 900 | 10¹⁸ | −0.558 | −691 | −701 | −1152 | −692 | −692 | 1.48×10¹⁵ |
| 900 | 3×10¹⁸ | −0.473 | −596 | −607 | −1057 | −597 | −597 | 4.43×10¹⁵ |
| 900 | 10¹⁹ | −0.379 | −492 | −503 | −954 | −493 | −493 | 1.47×10¹⁶ |
| 900 | 3×10¹⁹ | −0.293 | −397 | −408 | −859 | −398 | −398 | 4.39×10¹⁶ |
| 900 | 10²⁰ | −0.198 | −292 | −304 | −755 | −293 | −293 | 1.43×10¹⁷ |
| 900 | 3×10²⁰ | −0.106 | −193 | −208 | −658 | −194 | −193 | 3.99×10¹⁷ |
| 900 | 10²¹ | +0.012 | −73 | −100 | −544 | −74 | −71 | 9.93×10¹⁷ |

With four different tenths of the k-points left out of the fit, the mean S at 300 K and 10¹⁹ electrons per cm³ is −464.3, −464.3, −464.3 and −464.3.

### Limits

The error bar on a Seebeck coefficient from the bands alone is its largest change when a tenth of the k-points is left out of the fit. That covers the sampling alone, and not the functional or the model. No power factor is given for holes. The holes' conductivity mass is over 3 electron masses, so they would go only about an atomic spacing between collisions, and band transport doesn't describe them. No power factor is given for electrons. The electrons' conductivity mass is over 3 electron masses, so they would go only about an atomic spacing between collisions, and band transport doesn't describe them. The holes are so heavy that they may hop, and the Seebeck coefficient of a band then doesn't apply. The electrons are so heavy that they may hop, and the Seebeck coefficient of a band then doesn't apply. The bands are taken as rigid, and as they are at 0 K. Whether the crystal can be doped so far, or survives these temperatures, isn't decided here.
